# Simulated properties of Lu2Cr3I12F3, polymorph S8

The nominal charges in Lu2Cr3I12F3 are Lu +3, Cr +3, I -1 and F -1. A structure search gave the polymorphs and their orderings their names. “The learned potential” is the interatomic potential of that search. Our DFT code, like VASP, is a plane-wave DFT code. r²SCAN+EpsX is a hybrid whose share of exact exchange is set by the crystal's calculated ε∞. These logs supplement a report on the compound, whose other calculations supply the inputs that aren't derived here.

S8, an ordered state, as relaxed in r²SCAN+rVV10 with no U, in fractional coordinates:
Cm; a 28.736, b 11.884, c 8.148, α 90.0, β 94.0, γ 90.0
Lu 4b 0.194 0.839 0.133
Lu 4b 0.112 0.340 0.289
Cr 4b 0.002 0.833 0.488
Cr 4b 0.402 0.833 0.696
Cr 4b 0.300 0.332 0.904
I 2a 0.207 0.000 0.416
I 4b 0.307 0.825 0.666
I 4b 0.097 0.168 0.548
I 2a 0.117 0.500 0.570
I 4b 0.204 0.316 0.854
I 4b 0.497 0.175 0.727
I 2a 0.498 0.500 0.717
I 2a 0.004 0.000 0.257
I 4b 0.396 0.673 0.935
I 2a 0.403 0.000 0.927
I 2a 0.400 0.000 0.466
I 4b 0.008 0.324 0.239
I 4b 0.298 0.175 0.150
I 2a 0.297 0.500 0.134
I 2a 0.300 0.500 0.674
I 4b 0.407 0.323 0.451
F 2a 0.183 0.000 0.016
F 2a 0.114 0.500 0.167
F 4b 0.122 0.791 0.111
F 4b 0.184 0.705 0.305
Lu has 6 I/F at 2.14–3.00 Å; Cr has 6 I at 2.71–2.77 Å.
By those neighbours, the Lu polyhedra share edges with one another and form chains; the Cr polyhedra share edges with one another and form chains. All the bonds between cations and anions together form sheets.

A calculation below may use another cell or other axes, or relax the structure again.

## Magnetism of Lu2Cr3I12F3, polymorph S8

These runs look for the magnetic ground state. They fix a Hubbard U, try several fillings of the open shells, and go on to compare spin orders where there are any to compare.

Starting structure, polymorph S8, as r²SCAN+rVV10 relaxed it
atoms  volume (Å³ an atom)
40     34.698

Our DFT code, linear response in r²SCAN+U, polymorph S8, in a first state, with U in = Cr 4.0 eV, cell repeated 1×1×1
Crystal: 40 atoms, lattice volume = 1387.934 Å³
Cr (atom 6 and its equivalents): n₀ = 4.6587, χ₀ = -0.3423 eV⁻¹, χ = -0.1489 eV⁻¹, U = 3.794 eV
Cr (atom 7 and its equivalents): n₀ = 4.6586, χ₀ = -0.3421 eV⁻¹, χ = -0.1489 eV⁻¹, U = 3.793 eV
Cr (atom 8 and its equivalents): n₀ = 4.6686, χ₀ = -0.3396 eV⁻¹, χ = -0.1482 eV⁻¹, U = 3.801 eV
Cr (atom 9 and its equivalents): n₀ = 4.6674, χ₀ = -0.3394 eV⁻¹, χ = -0.1483 eV⁻¹, U = 3.795 eV
Cr (atom 10 and its equivalents): n₀ = 4.6600, χ₀ = -0.3415 eV⁻¹, χ = -0.1486 eV⁻¹, U = 3.800 eV
Cr (atom 11 and its equivalents): n₀ = 4.6598, χ₀ = -0.3417 eV⁻¹, χ = -0.1487 eV⁻¹, U = 3.800 eV

Our DFT code, linear response in r²SCAN+U, polymorph S8, in the lowest state of the search below, with U in = Cr 3.8 eV, cell repeated 1×1×1
Crystal: 40 atoms, lattice volume = 1387.934 Å³
Cr (atom 6 and its equivalents): n₀ = 4.6588, χ₀ = -0.3489 eV⁻¹, χ = -0.1505 eV⁻¹, U = 3.777 eV
Cr (atom 7 and its equivalents): n₀ = 4.6587, χ₀ = -0.3488 eV⁻¹, χ = -0.1505 eV⁻¹, U = 3.776 eV
Cr (atom 8 and its equivalents): n₀ = 4.6688, χ₀ = -0.3463 eV⁻¹, χ = -0.1499 eV⁻¹, U = 3.784 eV
Cr (atom 9 and its equivalents): n₀ = 4.6676, χ₀ = -0.3461 eV⁻¹, χ = -0.1500 eV⁻¹, U = 3.779 eV
Cr (atom 10 and its equivalents): n₀ = 4.6600, χ₀ = -0.3482 eV⁻¹, χ = -0.1503 eV⁻¹, U = 3.783 eV
Cr (atom 11 and its equivalents): n₀ = 4.6597, χ₀ = -0.3484 eV⁻¹, χ = -0.1503 eV⁻¹, U = 3.783 eV

U by element, polymorph S8. The U used comes from the state before the last search, as the mean over that element's sites, and the last column is how far it moves when recalculated in that search's lowest state
element  U used (eV)  from             change (eV)
Cr       3.8          linear response  -0.02

Occupation-matrix control in r²SCAN+U, polymorph S8, Cr with 3 electrons: 12 of 12 starts converged, and the lowest 10 end within 1 meV an ion of each other
above lowest (eV an ion)  gap (eV)  moments (μB)
0.0000                    0.85      Cr |m| 3.49 to 3.49 I |m| 0.00 to 0.19

Our DFT code, U-ramping in r²SCAN+U, polymorph S8 (some columns)
ramp step   1: up U = 0.0000 eV  F+E_penalty+E_count = -264845.55516571 eV  (n_scf = 24, accepted)
ramp step   2: up U = 0.2500 eV  F+E_penalty+E_count = -264844.71737605 eV  (n_scf = 12, accepted)
ramp step   3: up U = 0.5000 eV  F+E_penalty+E_count = -264843.88877953 eV  (n_scf = 12, accepted)
ramp step   4: up U = 1.0000 eV  F+E_penalty+E_count = -264842.26017973 eV  (n_scf = 13, accepted)
ramp step   5: up U = 1.5000 eV  F+E_penalty+E_count = -264840.67168091 eV  (n_scf = 13, accepted)
ramp step   6: up U = 2.2500 eV  F+E_penalty+E_count = -264838.36990025 eV  (n_scf = 14, accepted)
ramp step   7: up U = 3.0000 eV  F+E_penalty+E_count = -264836.17296532 eV  (n_scf = 14, accepted)
ramp step   8: up U = 3.7500 eV  F+E_penalty+E_count = -264834.08730795 eV  (n_scf = 14, accepted)
ramp step   9: up U = 3.8000 eV  F+E_penalty+E_count = -264833.95230832 eV  (n_scf = 9, accepted)

The routes to the ground state at that U, polymorph S8. Each is named for its start, which the run is free to leave. The fillings tried have the nominal charge's count of electrons, or one within an electron of it. Where none of them beat the state that the search began with, an element's lowest filling is that state's
route                          E (eV)         gap (eV)  moments (μB)
lowest of all                  -264833.95231  0.852     Cr +3.49,+3.49,+3.49,+3.49,+3.49,+3.49 I |m| 0.00 to 0.19
each element's lowest filling  -264833.95229  0.85      Cr +3.49,+3.49,+3.49,+3.49,+3.50,+3.50 I |m| 0.00 to 0.19
Our code's search              -264833.95231  0.852     Cr +3.49,+3.49,+3.49,+3.49,+3.49,+3.49 I |m| 0.00 to 0.19
U-ramping                      -264833.95231  0.852     Cr +3.49,+3.49,+3.49,+3.49,+3.49,+3.49 I |m| 0.00 to 0.19

The state that goes on, after relaxation of the cell and atoms in r²SCAN+U+D4, polymorph S8
state      atoms  volume (Å³ an atom)  space group  E (eV)        gap (eV)  moments (μB)
filling 1  40     36.005               Cm           -264838.2161  0.763     Cr +3.58,+3.58,+3.58,+3.58,+3.59,+3.59 I |m| 0.00 to 0.22

The primitive cell to which the supercells and wavevectors below refer, and its spins, polymorph S8
a =   0.5640   0.0030  -8.2958  (Å; length 8.315)
b =   0.0039 -12.0056   0.0046  (Å; length 12.006)
c = -14.4621   6.0075  -0.0072  (Å; length 15.660)
element  fractional position   moment (μB)
Cr       0.4834 0.1701 0.0056  +3.58
Cr       0.4832 0.8352 0.0057  +3.58
Cr       0.6949 0.5689 0.8031  +3.58
Cr       0.6950 0.2338 0.8030  +3.58
Cr       0.9067 0.9667 0.5978  +3.59
Cr       0.9065 0.6303 0.5977  +3.59

Collinear spin orders in r²SCAN+U, polymorph S8: the lowest 14 of 30, each against parallel spins in its own supercell (rows of the matrix on the primitive cell)
supercell    spins         above parallel (meV a primitive cell)  gap (eV)
101/010/002  uudddddduuuu  -7.696                                 0.94
101/011/002  ududuudududd  39.585                                 1.01
101/011/002  uudduddduudu  74.968                                 1.01
101/010/002  uuuuuudddddd  81.563                                 0.97
101/011/002  udddddduuuuu  82.379                                 1.01
101/010/002  uudduudduudd  90.277                                 0.98
100/010/001  uudddd        94.407                                 0.90
100/011/002  udddddduuuuu  94.983                                 0.97
100/010/001  uuuudd        102.068                                0.88
100/010/002  ududdududuud  117.786                                1.00
100/010/001  udduud        118.510                                1.01
101/010/002  ududdududuud  122.692                                1.01
101/011/002  uuuududdddud  144.462                                0.97
100/010/001  udddud        148.445                                0.96

The order that is called the lowest from here on, polymorph S8
uudddddduuuu in 101/010/002

Heisenberg fit, E = −Σ J s·s′ over pairs of unit spins within 9.75 Å, polymorph S8: 30 orders, rms energy 157.858 meV, rms miss of an order that is left out 2.657 meV
pair   distance (Å)  pairs a cell  J (meV)  error (meV)
Cr–Cr  4.02–4.04     5             16.233   0.154
Cr–Cr  4.06–4.06     2             19.500   0.238
Cr–Cr  6.96–6.97     6             2.061    0.123
Cr–Cr  6.98–6.98     2             1.727    0.254
Cr–Cr  7.07–7.07     2             1.849    0.217
Cr–Cr  7.27–7.29     4             0.625    0.141
Cr–Cr  7.35–7.35     2             0.403    0.214
Cr–Cr  7.97–7.98     3             -0.679   0.187
Cr–Cr  8.14–8.14     2             0.006    0.201
Cr–Cr  8.31–8.32     6             -0.668   0.071
Cr–Cr  8.38–8.38     2             -0.193   0.188
Cr–Cr  9.21–9.23     8             -0.027   0.089
Cr–Cr  9.24–9.25     8             -0.254   0.078

Our DFT code, HSE06, polymorph S8, the lowest order, run in supercell 101/010/002
Crystal: 80 atoms, lattice volume = 2880.409 Å³
Magnetization: 0.0000 μB (634.0000 up, 634.0000 down)
Absolute magnetization: 49.4225 μB (∫|ρ↑−ρ↓|, with the PAW one-centre terms)
E sigma→0 (E₀):  -529002.541874 eV

Our DFT code, HSE06, polymorph S8, a rival (uuuuuu in 100/010/001), run in supercell 101/010/002
Crystal: 80 atoms, lattice volume = 2880.409 Å³
Magnetization: 36.0000 μB (652.0000 up, 616.0000 down)
Absolute magnetization: 49.4293 μB (∫|ρ↑−ρ↓|, with the PAW one-centre terms)
E sigma→0 (E₀):  -529002.529766 eV

That rival above the lowest order, polymorph S8. It is the closest among the orders that fit one supercell with the lowest, kept their moments before the hybrid and differ from it in the fitted pairs' alignments. The hybrid's difference is rounded to a hundredth of a meV
functional  meV a primitive cell
r²SCAN+U    7.696
HSE06       6.050

Classical Monte Carlo on the fitted couplings, without anisotropy, polymorph S8. The order parameter m is the root of the spins' share in their strongest wavevector, and the other columns are the largest cell's. χ is from the net moment's mean square with nothing subtracted, so in a cell with a net moment it grows with the cell
T (K)  m, 576 spins  m, 1152 spins  m, 3456 spins  C (k_B a spin)  χ (μB/T a spin)  net moment / saturation  wavevector
12.4   0.890         0.902          0.886          1.02            0.236            0.015                    0.5 0 0.5
16.4   0.823         0.850          0.855          1.01            0.218            0.017                    0.5 0 0.5
20.3   0.799         0.822          0.822          1.12            0.227            0.020                    0.5 0 0.5
26.9   0.740         0.755          0.729          1.05            0.217            0.022                    0.5 0 0.5
35.8   0.523         0.632          0.607          1.02            0.252            0.028                    0.5 0 0.5
47.5   0.440         0.482          0.415          1.12            0.287            0.034                    0.5 0 0.5
58.7   0.367         0.309          0.222          1.37            0.35             0.041                    0.5 0 0.5
77     0.305         0.228          0.149          1.22            0.262            0.042                    0.417 0 0.333
96.3   0.261         0.193          0.120          0.98            0.168            0.037                    0.5 0 0.333

Peaks in that Monte Carlo, polymorph S8
spins  peak of m's variance (K)  maximum of smoothed C (K)  its height (k_B a spin)
576    40.7                      103                        1.27
1152   42.29                     50                         1.26
3456   40.78                     41.2                       1.35
peak of m's variance for 8 sets of couplings drawn from the fit's errors, each cooled through half as many temperatures, 576 spins (K): 31.36, 45.96, 33.05, 31.87, 32.09, 51.99, 32.0, 32.76
their standard deviation (K): 7.95
m at the lowest temperature (2 K), from the smallest cell to the largest: 0.981, 0.985, 0.984
the largest cell's strongest wavevector at the 34 temperatures below the peak: 0.5 0 0.5 at 34
its highest m there: 0.984

The lowest order after its own relaxation in r²SCAN+U+D4, polymorph S8. A supercell has its own k-mesh, so this energy doesn't compare with the primitive cell's
state         atoms  volume (Å³ an atom)  space group  E (eV)         gap (eV)  moments (μB)
lowest order  80     36.005               Cm           -529676.46399  0.94      Cr |m| 3.58 to 3.59 I |m| 0.00 to 0.22



Our DFT code, the lowest of the runs with spin–orbit coupling, polymorph S8. Fully relativistic potentials give this energy a zero of its own.
r²SCAN+U gives a shell that isn't half full too little orbital moment, in an f shell by several times, so its orbital and total moments here are unreliable
Magnetization: |M| = 0.0000 μB,  M = (+0.0000, +0.0000, +0.0000) μB
E sigma→0 (E₀):  -528881.211811 eV
--- Hubbard shell moments (per corrected site; Tr N in electrons; μ in μ_B) ---
  shell 0 (Cr): Tr N=4.6372  μ_S=(+0.0507, -0.7442, +3.7679)  μ_L=(+0.0003, -0.0029, +0.0420)  μ=(+0.0510, -0.7470, +3.8099)
  shell 1 (Cr): Tr N=4.6379  μ_S=(+0.0506, -0.7477, +3.7681)  μ_L=(+0.0002, -0.0126, +0.0437)  μ=(+0.0508, -0.7603, +3.8118)
  shell 2 (Cr): Tr N=4.6460  μ_S=(-0.0516, +0.7449, -3.7639)  μ_L=(-0.0019, +0.0074, -0.0394)  μ=(-0.0535, +0.7524, -3.8033)
  shell 3 (Cr): Tr N=4.6462  μ_S=(-0.0516, +0.7453, -3.7632)  μ_L=(-0.0020, +0.0071, -0.0396)  μ=(-0.0536, +0.7524, -3.8027)
  shell 4 (Cr): Tr N=4.6387  μ_S=(-0.0508, +0.7488, -3.7748)  μ_L=(-0.0009, +0.0138, -0.0409)  μ=(-0.0518, +0.7626, -3.8156)
  (the other shells' lines are left out)

Our DFT code, high-frequency dielectric tensor by linear response in HSE06, polymorph S8, and the hybrid's share of exact exchange
  4.076    0.000   -0.323
  0.000    4.504    0.000
 -0.323    0.000    3.753
3 / trace = 3 / 12.332 = 0.243
Our DFT code warned that the k-mesh looks too coarse for this response.

On the structure relaxed in r2SCAN+EpsX+D4, polymorph S8 (80 atoms, Cm, 35.094 Å³ an atom). The gaps are between the points of a coarse k-mesh, and so are upper limits
method and order                E (eV)         gap (eV)  net moment (μB)  moments (μB)
r2SCAN+EpsX+D4, lowest order    -529652.10746  2.923     0.0              Cr |m| 3.19 to 3.20 I |m| 0.00 to 0.11
r2SCAN+EpsX+D4, parallel spins  -529652.0934   2.739     36.0             Cr |m| 3.19 to 3.20 I |m| 0.00 to 0.11
HSE06+D4, lowest order          -529023.80046  2.101     0.0              Cr |m| 3.16 to 3.17 I |m| 0.00 to 0.10

The lowest order's own cell after that relaxation, and its moments over 0.3 μB, polymorph S8
a =   0.0003 -11.9620   0.0007  (Å; length 11.962)
b =  -1.0296  -0.0009  16.2578  (Å; length 16.290)
c = -13.9159  -5.9803  -8.2171  (Å; length 17.232)
element  fractional position   moment (μB)
Cr       0.1646 0.2586 0.0035  +3.19
Cr       0.8314 0.2586 0.0035  +3.19
Cr       0.7648 0.5541 0.8026  -3.19
Cr       0.4321 0.5541 0.8026  -3.19
Cr       0.3669 0.3480 0.6004  -3.20
Cr       0.0323 0.3480 0.6004  -3.20
Cr       0.1646 0.7586 0.0035  -3.19
Cr       0.8314 0.7586 0.0035  -3.19
Cr       0.7648 0.0541 0.8026  +3.19
Cr       0.4321 0.0541 0.8026  +3.19
Cr       0.3669 0.8480 0.6004  +3.20
Cr       0.0323 0.8480 0.6004  +3.20

### Limits

An order is the lowest only among the collinear ones that were tried, and on the one state of the open shells that they started from. Any temperature is for classical spins with fitted couplings. For an open f shell that isn't half filled, those leave out the shell's large anisotropy, and the temperature is no prediction.

## Charges and bonding of Lu2Cr3I12F3 in polymorph S8

It is one ordered structure, in space group Cm.

Bader's analysis divides space at the surfaces across which the electron density has no gradient, so that each nucleus has a basin. The basins were found in the density of all electrons, rebuilt from the projector-augmented waves, with the weights of Yu and Trinkle in critic2. The smooth valence density was then added up in them, since a grid can't resolve the cusps at the nuclei.

The cell has 40 atoms, and these vectors in Å, which fix the axes x, y and z and all fractional coordinates: a₁ = (0.5658, 0.0000, -8.1287); a₂ = (0.0000, -11.8837, 0.0000); a₃ = (-14.3682, 5.9419, 0.0046). The density is that of r²SCAN+rVV10 in VASP at 600 eV, on a 2×2×2 mesh of k-points, and is tabulated on a grid of 144×200×270 points. A Hubbard U − J of 2 eV on the d shell of Cr is added, as calculated in VASP for this composition, chosen within the range tried to match HSE06's moment, and the structure is kept as it was relaxed, without a U and with the relaxation's own spins. The spins are in the lowest collinear order that was found for a cell of 40 atoms, with all parallel.

```
       N       E                     dE             d eps       ncg     rms          rms(c)
DAV:   1     0.913091317228E+04    0.91309E+04   -0.11873E+05  9808   0.329E+03
DAV:   2     0.314584886454E+04   -0.59851E+04   -0.52280E+04  7976   0.152E+03
DAV:   3     0.115344995860E+03   -0.30305E+04   -0.28840E+04  9736   0.745E+02
DAV:   4    -0.770602477853E+03   -0.88595E+03   -0.83016E+03 11384   0.420E+02
DAV:   5    -0.968571003247E+03   -0.19797E+03   -0.19015E+03 11552   0.253E+02
DAV:   6    -0.998450725041E+03   -0.29880E+02   -0.28766E+02 11680   0.764E+01    0.516E+01
DAV:   7    -0.894338795896E+03    0.10411E+03   -0.17856E+02 10696   0.887E+01    0.299E+01
DAV:   8    -0.899229543656E+03   -0.48907E+01   -0.48183E+01 11456   0.386E+01    0.220E+01
DAV:   9    -0.900991922571E+03   -0.17624E+01   -0.17194E+01 11040   0.318E+01    0.137E+01
DAV:  10    -0.901829495320E+03   -0.83757E+00   -0.90234E+00 11320   0.185E+01    0.778E+00
DAV:  11    -0.902197765822E+03   -0.36827E+00   -0.35434E+00 10192   0.159E+01    0.497E+00
DAV:  12    -0.902191304288E+03    0.64615E-02   -0.13987E+00 10536   0.132E+01    0.188E+00
DAV:  13    -0.902338591951E+03   -0.14729E+00   -0.13344E+00 10656   0.547E+00    0.175E+00
DAV:  14    -0.902358581877E+03   -0.19990E-01   -0.34521E-01 11488   0.275E+00    0.174E+00
DAV:  15    -0.902375888209E+03   -0.17306E-01   -0.10205E-01 11136   0.162E+00    0.196E+00
DAV:  16    -0.902363506225E+03    0.12382E-01   -0.31419E-02  9848   0.269E+00    0.159E+00
DAV:  17    -0.902368657148E+03   -0.51509E-02   -0.12492E-01  9624   0.328E+00    0.130E+00
DAV:  18    -0.902359539024E+03    0.91181E-02   -0.62623E-02  9144   0.349E+00    0.900E-01
DAV:  19    -0.902357384526E+03    0.21545E-02   -0.32172E-02  9616   0.138E+00    0.678E-01
DAV:  20    -0.902357405625E+03   -0.21099E-04   -0.19241E-02 10672   0.621E-01    0.525E-01
DAV:  21    -0.902357185672E+03    0.21995E-03   -0.47465E-03 10152   0.385E-01    0.469E-01
DAV:  22    -0.902355396541E+03    0.17891E-02   -0.40293E-03 10400   0.110E+00    0.224E-01
DAV:  23    -0.902355240058E+03    0.15648E-03   -0.53222E-03 10160   0.877E-01    0.124E-01
DAV:  24    -0.902355242555E+03   -0.24975E-05   -0.24965E-03  8280   0.540E-01    0.128E-01
DAV:  25    -0.902355342653E+03   -0.10010E-03   -0.14532E-03  8944   0.181E-01    0.947E-02
DAV:  26    -0.902355343208E+03   -0.55481E-06   -0.55877E-04  6704   0.147E-01    0.109E-01
DAV:  27    -0.902355299836E+03    0.43372E-04   -0.13989E-04  5552   0.201E-01    0.794E-02
DAV:  28    -0.902355141986E+03    0.15785E-03   -0.16515E-04  6096   0.580E-01    0.598E-02
DAV:  29    -0.902355212270E+03   -0.70284E-04   -0.44998E-04  9456   0.642E-02    0.546E-02
DAV:  30    -0.902355223348E+03   -0.11077E-04   -0.63357E-05  6240   0.593E-02
   1 F= -.90235522E+03 E0= -.90235522E+03  d E =-.138306E-43  mag=    18.0000
```

This is critic2's table, with the atoms in order of atomic number. Volumes are in bohr³, each of 0.14818 Å³. The last column has the valence electrons in each basin, and the columns cp, ncp and mult, which label the sites, aren't used. Nor are Pop and Lap, the sums of the whole density and its Laplacian, which the cusps spoil.

```
* Integrated atomic properties
# Integrable properties 1 to 4
# Id   cp   ncp   Name  Z   mult     Volume            Pop             Lap          electrons
  1    1    1      F    9   --   1.58816504E+02  9.78513583E+00 -8.62342514E-01  7.79846084E+00
  2    2    2      F    9   --   1.53734660E+02  9.89636465E+00 -4.00016365E-01  7.79963572E+00
  3    3    3      F    9   --   1.48632718E+02  9.84531003E+00  7.36233839E+00  7.78873350E+00
  4    4    3      F    9   --   1.48517963E+02  9.81006887E+00  1.87766154E-01  7.78900646E+00
  5    5    4      F    9   --   1.37707492E+02  9.79062493E+00  3.48431695E+00  7.79036151E+00
  6    6    4      F    9   --   1.37490648E+02  9.77979873E+00  3.27567224E-01  7.79062920E+00
  7    7    5      Cr   24  --   7.73441070E+01  2.26088697E+01  4.68059597E-01  1.27107598E+01
  8    8    5      Cr   24  --   7.73214170E+01  2.36358073E+01  1.18766647E+00  1.27104915E+01
  9    9    6      Cr   24  --   7.68707845E+01  2.37766967E+01  1.53838596E+00  1.27183798E+01
  10   10   6      Cr   24  --   7.68583783E+01  2.49484231E+01  2.01967381E+00  1.27182674E+01
  11   11   7      Cr   24  --   7.74836269E+01  2.22329904E+01  1.78453061E+00  1.27121619E+01
  12   12   7      Cr   24  --   7.75004485E+01  2.22315713E+01  2.56578632E+00  1.27124094E+01
  13   13   8      I    53  --   3.48909430E+02  5.20387993E+01 -4.95421833E-01  7.62153424E+00
  14   14   9      I    53  --   3.00591548E+02  5.18490750E+01  7.04606791E+00  7.42092694E+00
  15   15   10     I    53  --   3.29032099E+02  5.21867358E+01  9.92007166E-01  7.53809274E+00
  16   16   9      I    53  --   3.00356695E+02  5.19259898E+01  9.28504624E+00  7.42054766E+00
  17   17   10     I    53  --   3.28545653E+02  5.22691316E+01 -2.23654472E+00  7.53763261E+00
  18   18   11     I    53  --   3.62873219E+02  5.32328935E+01  6.37712023E-01  7.64675675E+00
  19   19   12     I    53  --   3.48349980E+02  5.20757174E+01 -1.68186697E+00  7.54032381E+00
  20   20   13     I    53  --   3.16848274E+02  5.20353706E+01  2.99395804E+00  7.42609596E+00
  21   21   12     I    53  --   3.48085631E+02  5.52788508E+01  2.23981607E+00  7.53999956E+00
  22   22   13     I    53  --   3.16633408E+02  5.18287725E+01  2.69068570E+00  7.42565639E+00
  23   23   14     I    53  --   3.20930788E+02  5.20716336E+01 -5.37108091E+00  7.41168535E+00
  24   24   15     I    53  --   3.32966180E+02  5.57119446E+01 -8.01309752E+00  7.43507161E+00
  25   25   16     I    53  --   2.85442798E+02  5.17044209E+01 -8.94953158E-01  7.42065100E+00
  26   26   16     I    53  --   2.85328827E+02  5.20430916E+01  7.11389426E-01  7.42067306E+00
  27   27   17     I    53  --   2.91876574E+02  5.17168971E+01 -4.32823263E+00  7.42818194E+00
  28   28   18     I    53  --   2.90471390E+02  6.14500805E+01 -3.47144801E+01  7.42277973E+00
  29   29   19     I    53  --   3.30618044E+02  5.18495755E+01  2.12534208E+00  7.55654207E+00
  30   30   20     I    53  --   3.16928961E+02  5.18111900E+01  1.30639712E+00  7.54829800E+00
  31   31   19     I    53  --   3.30425570E+02  5.17817158E+01  6.04526615E+00  7.55635280E+00
  32   32   20     I    53  --   3.16730712E+02  5.18816902E+01  1.50138770E+00  7.54798100E+00
  33   33   21     I    53  --   3.33377503E+02  5.17548826E+01 -4.52814753E+00  7.44065290E+00
  34   34   22     I    53  --   3.24644752E+02  6.16235974E+01 -1.89162177E+01  7.42561369E+00
  35   35   23     I    53  --   2.87195646E+02  6.14858657E+01  1.63967682E+01  7.42342721E+00
  36   36   23     I    53  --   2.86974838E+02  6.36315955E+01  1.76154684E+01  7.42295712E+00
  37   37   24     Lu   71  --   9.60155182E+01  6.95584097E+01 -7.02223095E+00  2.28505654E+01
  38   38   24     Lu   71  --   9.57402113E+01  6.75415794E+01 -1.17112468E-01  2.28499545E+01
  39   39   25     Lu   71  --   9.59380093E+01  6.54485955E+01 -7.36938550E-02  2.28407986E+01
  40   40   25     Lu   71  --   9.61376246E+01  6.62067135E+01 -2.85796445E+00  2.28409494E+01
------------------------------------------------------------------------------------------------
  Sum                            9.36624863E+03  1.76233648E+03 -4.81308327E-11  3.93999999E+02
```

critic2 took 35.1 s, reading the grids included, with 16 threads (AMD EPYC).

The basins hold 394.000 of the cell's 394 valence electrons, and fill 1387.94 of its 1387.93 Å³. An atom's charge is the valence count that the calculation gives it, less the electrons N in its basin. Its radius is that of a sphere of the basin's volume.

The moments are sums of VASP's spin density in soft-edged spheres round the atoms, as large as can be without overlapping (radii Cr 1.23 Å). They miss the spin between the spheres, so they can lie below VASP's projected moments.

| Site | Atoms | Fractional position | Valence | N | Charge (e) | Volume (Å³) | Radius (Å) | Moment in a sphere (μB) |
| --- | --- | --- | --- | --- | --- | --- | --- | --- |
| Lu1 | 2 | 0.133 0.355 0.388 | 25 | 22.850 | +2.150 | 14.21 | 1.50 | 0.00, 0.00 |
| Lu2 | 2 | 0.289 0.772 0.223 | 25 | 22.841 | +2.159 | 14.23 | 1.50 | 0.00, 0.00 |
| Cr1 | 2 | 0.488 0.169 0.005 | 14 | 12.711 | +1.289 | 11.46 | 1.40 | +3.15, +3.15 |
| Cr2 | 2 | 0.696 0.569 0.803 | 14 | 12.718 | +1.282 | 11.39 | 1.40 | +3.15, +3.15 |
| Cr3 | 2 | 0.904 0.968 0.601 | 14 | 12.712 | +1.288 | 11.48 | 1.40 | +3.16, +3.16 |
| I1 | 1 | 0.416 0.207 0.413 | 7 | 7.622 | -0.622 | 51.70 | 2.31 | -0.01 |
| I2 | 2 | 0.666 0.482 0.614 | 7 | 7.421 | -0.421 | 44.53 | 2.20 | -0.09, -0.09 |
| I3 | 2 | 0.548 0.929 0.194 | 7 | 7.538 | -0.538 | 48.72 | 2.27 | -0.04, -0.04 |
| I4 | 1 | 0.570 0.617 0.233 | 7 | 7.647 | -0.647 | 53.77 | 2.34 | 0.00 |
| I5 | 2 | 0.854 0.888 0.408 | 7 | 7.540 | -0.540 | 51.60 | 2.31 | -0.04, -0.04 |
| I6 | 2 | 0.727 0.321 0.993 | 7 | 7.426 | -0.426 | 46.94 | 2.24 | -0.09, -0.09 |
| I7 | 1 | 0.717 0.998 0.997 | 7 | 7.412 | -0.412 | 47.56 | 2.25 | -0.09 |
| I8 | 1 | 0.257 0.004 0.007 | 7 | 7.435 | -0.435 | 49.34 | 2.28 | -0.08 |
| I9 | 2 | 0.935 0.722 0.791 | 7 | 7.421 | -0.421 | 42.29 | 2.16 | -0.09, -0.09 |
| I10 | 1 | 0.927 0.403 0.806 | 7 | 7.428 | -0.428 | 43.25 | 2.18 | -0.09 |
| I11 | 1 | 0.466 0.400 0.801 | 7 | 7.423 | -0.423 | 43.04 | 2.17 | -0.09 |
| I12 | 2 | 0.239 0.684 0.016 | 7 | 7.556 | -0.556 | 48.98 | 2.27 | -0.04, -0.04 |
| I13 | 2 | 0.150 0.122 0.596 | 7 | 7.548 | -0.548 | 46.95 | 2.24 | -0.04, -0.04 |
| I14 | 1 | 0.134 0.797 0.595 | 7 | 7.441 | -0.441 | 49.40 | 2.28 | -0.08 |
| I15 | 1 | 0.674 0.800 0.599 | 7 | 7.426 | -0.426 | 48.11 | 2.26 | -0.09 |
| I16 | 2 | 0.451 0.084 0.814 | 7 | 7.423 | -0.423 | 42.54 | 2.17 | -0.09, -0.09 |
| F1 | 1 | 0.016 0.183 0.366 | 7 | 7.798 | -0.798 | 23.53 | 1.78 | 0.00 |
| F2 | 1 | 0.167 0.614 0.229 | 7 | 7.800 | -0.800 | 22.78 | 1.76 | 0.00 |
| F3 | 2 | 0.111 0.330 0.244 | 7 | 7.789 | -0.789 | 22.02 | 1.74 | 0.00, 0.00 |
| F4 | 2 | 0.305 0.479 0.368 | 7 | 7.790 | -0.791 | 20.39 | 1.69 | 0.00, 0.00 |

For an error bar the charges were found again in r²SCAN+U with lighter settings: 500 eV, a 1×1×1 mesh, a grid of 120×180×216 points and no rVV10.

```
* Integrated atomic properties
# Integrable properties 1 to 4
# Id   cp   ncp   Name  Z   mult     Volume            Pop             Lap          electrons
  1    1    1      F    9   --   1.60790686E+02  1.00118801E+01 -3.09430616E+00  7.79972430E+00
  2    2    2      F    9   --   1.53444624E+02  9.76946377E+00 -5.64316234E-01  7.79963106E+00
  3    3    3      F    9   --   1.48176812E+02  9.71895807E+00  2.11793709E+01  7.78802846E+00
  4    4    3      F    9   --   1.48046915E+02  9.71812911E+00  9.18071355E-01  7.78809828E+00
  5    5    4      F    9   --   1.37825556E+02  9.71612610E+00  6.58813793E+00  7.79070064E+00
  6    6    4      F    9   --   1.37636197E+02  9.72448968E+00 -2.73176555E-01  7.79077959E+00
  7    7    5      Cr   24  --   7.69540841E+01  2.17604249E+01 -1.52455970E-01  1.27009263E+01
  8    8    5      Cr   24  --   7.69420084E+01  2.17771917E+01 -6.31432636E-01  1.27007782E+01
  9    9    6      Cr   24  --   7.64886780E+01  2.15335311E+01 -5.01986071E-01  1.27079522E+01
  10   10   6      Cr   24  --   7.64818445E+01  2.15626190E+01  9.04895293E-01  1.27078832E+01
  11   11   7      Cr   24  --   7.71340662E+01  2.16762751E+01 -1.09934859E-01  1.27018707E+01
  12   12   7      Cr   24  --   7.71441755E+01  2.19636730E+01 -7.20894569E-01  1.27020325E+01
  13   13   8      I    53  --   3.48577676E+02  5.35494453E+01 -1.71138868E+00  7.62460557E+00
  14   14   9      I    53  --   3.00398115E+02  5.22750038E+01 -3.64250344E+00  7.42559440E+00
  15   15   10     I    53  --   3.28443530E+02  5.22881888E+01  9.93669189E-01  7.54305967E+00
  16   16   9      I    53  --   3.00281659E+02  5.20291128E+01 -1.70577886E+00  7.42540004E+00
  17   17   10     I    53  --   3.28194191E+02  5.22713847E+01 -2.26753472E-01  7.54283108E+00
  18   18   11     I    53  --   3.62375781E+02  5.15068025E+01 -1.31432928E+00  7.64814520E+00
  19   19   12     I    53  --   3.48342191E+02  5.17911335E+01  1.40864301E+00  7.54499189E+00
  20   20   13     I    53  --   3.16576024E+02  5.16373978E+01 -2.44219895E+00  7.42975943E+00
  21   21   12     I    53  --   3.48234363E+02  5.14219226E+01 -1.15970489E+00  7.54484193E+00
  22   22   13     I    53  --   3.16469989E+02  5.16592170E+01 -7.65722853E-01  7.42952761E+00
  23   23   14     I    53  --   3.21102402E+02  5.20271933E+01  2.83420263E+00  7.41127198E+00
  24   24   15     I    53  --   3.33739205E+02  5.16469385E+01  3.33788037E+00  7.43640049E+00
  25   25   16     I    53  --   2.85398386E+02  5.49530478E+01 -6.31018560E-01  7.42456870E+00
  26   26   16     I    53  --   2.85317610E+02  5.18237765E+01 -3.57105981E+00  7.42456871E+00
  27   27   17     I    53  --   2.92423994E+02  5.17705980E+01  6.20306338E+00  7.43073160E+00
  28   28   18     I    53  --   2.90988780E+02  7.51258420E+01  3.91620113E+01  7.42517820E+00
  29   29   19     I    53  --   3.30389664E+02  5.14691756E+01 -3.99178235E+00  7.55666236E+00
  30   30   20     I    53  --   3.16743613E+02  5.27125035E+01 -6.65314864E+00  7.54876932E+00
  31   31   19     I    53  --   3.30309422E+02  5.15177209E+01  2.24421191E+00  7.55667116E+00
  32   32   20     I    53  --   3.16630515E+02  5.21986140E+01 -1.23966480E+00  7.54872154E+00
  33   33   21     I    53  --   3.34008051E+02  5.17762741E+01  4.44053726E+00  7.44121377E+00
  34   34   22     I    53  --   3.24585195E+02  5.18100459E+01  6.21791167E+00  7.42489831E+00
  35   35   23     I    53  --   2.87155412E+02  5.40657330E+01 -2.31472885E+01  7.42796290E+00
  36   36   23     I    53  --   2.87036853E+02  5.20570134E+01 -1.87713617E+01  7.42774535E+00
  37   37   24     Lu   71  --   9.61503923E+01  7.86609786E+01 -1.87683605E+01  2.28494505E+01
  38   38   24     Lu   71  --   9.60123863E+01  7.87150709E+01  5.86822735E+00  2.28490818E+01
  39   39   25     Lu   71  --   9.62578497E+01  6.66956828E+01  1.24797398E+00  2.28394128E+01
  40   40   25     Lu   71  --   9.63451376E+01  6.65989765E+01 -7.83366927E+00  2.28392240E+01
  41    --   --    ??   --  --   6.94600094E-01  2.97843347E-04  7.54301248E-02  3.02795391E-04
------------------------------------------------------------------------------------------------
  Sum                            9.36624863E+03  1.75498785E+03 -5.09207815E-11  3.93999998E+02
```

critic2 took 13.2 s, reading the grids included, with 16 threads (Intel(R) Xeon(R) Processor).

Then they were found with those settings in the hybrid HSE06, with no U.

```
       N       E                     dE             d eps       ncg     rms          rms(c)
DAV:   1    -0.231239002234E+03   -0.23124E+03   -0.63930E+00  1328   0.544E+01    0.242E+00
DAV:   2    -0.231486684008E+03   -0.24768E+00   -0.24549E+00  1680   0.832E+00    0.189E+00
DAV:   3    -0.231501388394E+03   -0.14704E-01   -0.21586E-01  1632   0.330E+00    0.145E+00
DAV:   4    -0.231495037195E+03    0.63512E-02   -0.62896E-02  1632   0.153E+00    0.114E+00
DAV:   5    -0.231488918487E+03    0.61187E-02   -0.18152E-02  1184   0.104E+00    0.863E-01
DAV:   6    -0.231486180290E+03    0.27382E-02   -0.98487E-03  1088   0.629E-01    0.657E-01
DAV:   7    -0.231484325146E+03    0.18551E-02   -0.26744E-03   848   0.579E-01    0.479E-01
DAV:   8    -0.231483354162E+03    0.97098E-03   -0.18032E-03   672   0.444E-01    0.359E-01
DAV:   9    -0.231482903410E+03    0.45075E-03   -0.18751E-03   672   0.360E-01    0.267E-01
DAV:  10    -0.231482670404E+03    0.23301E-03   -0.12243E-03   624   0.342E-01    0.198E-01
DAV:  11    -0.231482560635E+03    0.10977E-03   -0.74875E-04   592   0.313E-01    0.147E-01
DAV:  12    -0.231482525350E+03    0.35285E-04   -0.71562E-04   544   0.300E-01    0.109E-01
DAV:  13    -0.231482532931E+03   -0.75807E-05   -0.66911E-04   544   0.289E-01    0.793E-02
DAV:  14    -0.231482561789E+03   -0.28858E-04   -0.60949E-04   544   0.279E-01
   1 F= -.23148256E+03 E0= -.23148256E+03  d E =-.986940E-43  mag=    18.0000
```

```
* Integrated atomic properties
# Integrable properties 1 to 4
# Id   cp   ncp   Name  Z   mult     Volume            Pop             Lap          electrons
  1    1    1      F    9   --   1.61545482E+02  1.00253110E+01 -3.64111310E+00  7.81276032E+00
  2    2    2      F    9   --   1.54247262E+02  9.78371538E+00 -5.70112261E-01  7.81324134E+00
  3    3    3      F    9   --   1.49030032E+02  9.73300293E+00  2.03539947E+01  7.80159342E+00
  4    4    3      F    9   --   1.48743665E+02  9.73221138E+00  6.57294116E-01  7.80170546E+00
  5    5    4      F    9   --   1.38673003E+02  9.73000341E+00  6.41331416E+00  7.80449791E+00
  6    6    4      F    9   --   1.38316908E+02  9.73836326E+00 -3.83654879E-01  7.80455186E+00
  7    7    5      Cr   24  --   7.86747983E+01  2.18027597E+01 -1.95092818E-01  1.27428569E+01
  8    8    5      Cr   24  --   7.86606848E+01  2.18195117E+01 -8.52112795E-01  1.27426892E+01
  9    9    6      Cr   24  --   7.82172193E+01  2.15758798E+01 -6.06450537E-01  1.27499411E+01
  10   10   6      Cr   24  --   7.82103021E+01  2.16049704E+01  1.29738617E+00  1.27498774E+01
  11   11   7      Cr   24  --   7.88587923E+01  2.17182411E+01 -2.07768504E-01  1.27435075E+01
  12   12   7      Cr   24  --   7.88676275E+01  2.20056231E+01 -9.61530128E-01  1.27436565E+01
  13   13   8      I    53  --   3.49046054E+02  5.35572247E+01 -1.75951539E+00  7.63373493E+00
  14   14   9      I    53  --   2.99643933E+02  5.22607101E+01 -3.27500571E+00  7.41083358E+00
  15   15   10     I    53  --   3.28057982E+02  5.22846875E+01  9.66422977E-01  7.53974697E+00
  16   16   9      I    53  --   2.99526597E+02  5.20148324E+01 -1.62332868E+00  7.41064255E+00
  17   17   10     I    53  --   3.27821560E+02  5.22678958E+01 -1.79374299E-01  7.53952736E+00
  18   18   11     I    53  --   3.62574974E+02  5.15125644E+01 -1.26279314E+00  7.65539534E+00
  19   19   12     I    53  --   3.47837436E+02  5.17880858E+01  1.47036511E+00  7.54229700E+00
  20   20   13     I    53  --   3.15907175E+02  5.16234294E+01 -2.11759715E+00  7.41521820E+00
  21   21   12     I    53  --   3.47732904E+02  5.14188872E+01 -1.33545694E+00  7.54216355E+00
  22   22   13     I    53  --   3.15822195E+02  5.16452776E+01 -8.06578606E-01  7.41501343E+00
  23   23   14     I    53  --   3.20523681E+02  5.20110994E+01  2.83985211E+00  7.39492830E+00
  24   24   15     I    53  --   3.33184308E+02  5.16332828E+01  3.87525157E+00  7.42233537E+00
  25   25   16     I    53  --   2.84721748E+02  5.49385199E+01 -4.59179136E-02  7.40955882E+00
  26   26   16     I    53  --   2.84656297E+02  5.18092795E+01 -3.80928234E+00  7.40959010E+00
  27   27   17     I    53  --   2.91803559E+02  5.17568546E+01  5.99989291E+00  7.41643599E+00
  28   28   18     I    53  --   2.90434479E+02  7.51119503E+01  3.64381397E+01  7.41071028E+00
  29   29   19     I    53  --   3.30097672E+02  5.14665798E+01 -3.83889165E+00  7.55425897E+00
  30   30   20     I    53  --   3.16500811E+02  5.27095889E+01 -6.30557526E+00  7.54594120E+00
  31   31   19     I    53  --   3.29988165E+02  5.15150669E+01  2.21953559E+00  7.55422855E+00
  32   32   20     I    53  --   3.16380089E+02  5.21957342E+01 -1.05703166E+00  7.54591824E+00
  33   33   21     I    53  --   3.33335937E+02  5.17625976E+01  4.71314880E+00  7.42710145E+00
  34   34   22     I    53  --   3.23983231E+02  5.17939059E+01  6.17394074E+00  7.40858359E+00
  35   35   23     I    53  --   2.86472921E+02  5.40511715E+01 -2.22207373E+01  7.41296366E+00
  36   36   23     I    53  --   2.86362999E+02  5.20425023E+01 -1.77515327E+01  7.41275350E+00
  37   37   24     Lu   71  --   9.52627813E+01  7.86300339E+01 -1.78059228E+01  2.28199629E+01
  38   38   24     Lu   71  --   9.51436610E+01  7.86840954E+01  5.69927513E+00  2.28195871E+01
  39   39   25     Lu   71  --   9.53455295E+01  6.66648281E+01  1.16463905E+00  2.28098042E+01
  40   40   25     Lu   71  --   9.54008952E+01  6.65681413E+01 -7.74548310E+00  2.28096181E+01
  41    --   --    ??   --  --   6.33280811E-01  2.62835792E-04  7.54068616E-02  2.66339248E-04
------------------------------------------------------------------------------------------------
  Sum                            9.36624863E+03  1.75498868E+03 -3.88097887E-11  3.93999998E+02
```

The error bar is the root of the sum of the squares of the two changes in each element's mean. It covers the settings and the choice between these two functionals, and not the choice of how to divide space.

| Element | First run (e) | Lighter settings (e) | HSE06 (e) | ± |
| --- | --- | --- | --- | --- |
| Lu | +2.154 | +2.156 | +2.185 | 0.030 |
| Cr | +1.286 | +1.296 | +1.255 | 0.043 |
| I | -0.482 | -0.485 | -0.476 | 0.009 |
| F | -0.793 | -0.793 | -0.806 | 0.014 |

Hirshfeld's rule divides space otherwise. It shares the density at each point among the atoms in proportion to their free, neutral densities, and usually gives smaller charges. Here it was applied to the smooth valence density of the first run.

```
* Integrated atomic properties
# Integrable properties 1 to 4
# Id   cp   ncp   Name  Z   mult     Volume            Pop             Lap          electrons
  1    1    1      F    9   --   8.50214091E+01  9.23714579E+00 -2.17564694E+00  7.25924358E+00
  2    2    2      F    9   --   8.28379220E+01  9.34631024E+00 -2.18456117E+00  7.25804393E+00
  3    3    3      F    9   --   8.56779777E+01  9.31414013E+00 -2.10730437E+00  7.26631034E+00
  4    4    3      F    9   --   8.56780066E+01  9.27863041E+00 -2.10548293E+00  7.26630988E+00
  5    5    4      F    9   --   8.29831981E+01  9.25798321E+00 -2.11168099E+00  7.26667088E+00
  6    6    4      F    9   --   8.29832423E+01  9.24688806E+00 -2.11185700E+00  7.26667075E+00
  7    7    5      Cr   24  --   1.39302820E+02  2.36222285E+01  8.65847445E-01  1.36549789E+01
  8    8    5      Cr   24  --   1.39303035E+02  2.46494397E+01  8.53026605E-01  1.36549841E+01
  9    9    6      Cr   24  --   1.35009307E+02  2.47933637E+01  8.53568835E-01  1.36642515E+01
  10   10   6      Cr   24  --   1.35008922E+02  2.59651927E+01  8.39112019E-01  1.36642420E+01
  11   11   7      Cr   24  --   1.40441493E+02  2.32462221E+01  8.69281574E-01  1.36564630E+01
  12   12   7      Cr   24  --   1.40441079E+02  2.32445453E+01  8.70946560E-01  1.36564532E+01
  13   13   8      I    53  --   2.96682087E+02  5.15051919E+01 -6.21164509E-01  7.11904034E+00
  14   14   9      I    53  --   2.77052192E+02  5.15072290E+01 -2.86919012E-01  7.10348445E+00
  15   15   10     I    53  --   2.90821110E+02  5.17418822E+01 -4.86993193E-01  7.12115972E+00
  16   16   9      I    53  --   2.77052732E+02  5.15845203E+01 -2.84380651E-01  7.10348222E+00
  17   17   10     I    53  --   2.90821068E+02  5.18247387E+01 -4.88588345E-01  7.12115957E+00
  18   18   11     I    53  --   3.07569042E+02  5.26981723E+01 -6.25876223E-01  7.14445765E+00
  19   19   12     I    53  --   2.98663706E+02  5.16144407E+01 -5.09586866E-01  7.10705139E+00
  20   20   13     I    53  --   2.90269827E+02  5.16903390E+01 -2.92712042E-01  7.10518563E+00
  21   21   12     I    53  --   2.98663662E+02  5.48178975E+01 -5.12611857E-01  7.10705079E+00
  22   22   13     I    53  --   2.90269821E+02  5.14841806E+01 -2.92389868E-01  7.10518642E+00
  23   23   14     I    53  --   2.94753888E+02  5.17370714E+01 -2.77055209E-01  7.10066053E+00
  24   24   15     I    53  --   3.02842254E+02  5.53584299E+01 -3.14842773E-01  7.10498546E+00
  25   25   16     I    53  --   2.66902871E+02  5.13684020E+01 -2.83853255E-01  7.10793637E+00
  26   26   16     I    53  --   2.66902897E+02  5.17070520E+01 -2.81753432E-01  7.10793738E+00
  27   27   17     I    53  --   2.72041792E+02  5.13753075E+01 -2.84547027E-01  7.10981972E+00
  28   28   18     I    53  --   2.70755515E+02  6.11103723E+01 -2.89229431E-01  7.10653871E+00
  29   29   19     I    53  --   2.89877228E+02  5.13962328E+01 -5.02280200E-01  7.13016456E+00
  30   30   20     I    53  --   2.79203391E+02  5.13648045E+01 -4.91047225E-01  7.12948861E+00
  31   31   19     I    53  --   2.89876904E+02  5.13285612E+01 -5.04570813E-01  7.13016224E+00
  32   32   20     I    53  --   2.79203500E+02  5.14356226E+01 -4.90325907E-01  7.12948896E+00
  33   33   21     I    53  --   3.02409639E+02  5.13962263E+01 -3.24324309E-01  7.10537693E+00
  34   34   22     I    53  --   2.99244326E+02  6.12819502E+01 -3.04582444E-01  7.10717301E+00
  35   35   23     I    53  --   2.68615382E+02  6.11493288E+01 -2.90451264E-01  7.11025597E+00
  36   36   23     I    53  --   2.68615740E+02  6.32955265E+01 -2.92199701E-01  7.11025363E+00
  37   37   24     Lu   71  --   2.92706452E+02  7.12075812E+01  4.23947373E+00  2.44371982E+01
  38   38   24     Lu   71  --   2.92707088E+02  6.91913757E+01  4.23954637E+00  2.44372095E+01
  39   39   25     Lu   71  --   2.88517952E+02  6.71019912E+01  4.24900350E+00  2.44317323E+01
  40   40   25     Lu   71  --   2.88518157E+02  6.78599587E+01  4.24901233E+00  2.44317368E+01
------------------------------------------------------------------------------------------------
  Sum                            9.36624863E+03  1.76233648E+03  7.54339435E-09  3.93999999E+02
```

critic2 took 46.0 s, reading the grids included, with 16 threads (AMD EPYC).

| Element | Valence | Mean N | Hirshfeld charge (e) | Bader charge (e) |
| --- | --- | --- | --- | --- |
| Lu | 25 | 24.434 | +0.566 | +2.154 |
| Cr | 14 | 13.659 | +0.341 | +1.286 |
| I | 7 | 7.114 | -0.114 | -0.482 |
| F | 7 | 7.264 | -0.264 | -0.793 |

The nominal charges are oxidation states that were assumed with the composition, and not calculated, so they need not be this structure's. Against them the mean Bader charges are Lu +2.15 for +3 (72%), Cr +1.29 for +3 (43%), I -0.48 for -1 (48%) and F -0.79 for -1 (79%).

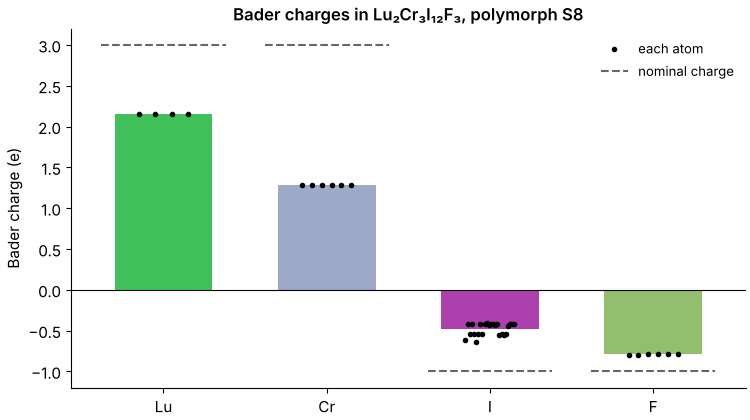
The Bader charge of each atom (dots) and each element's mean (bars), with the assumed nominal charges (dashed).

Neighbours are pairs with no third atom in the sphere that they span, and within 1.2 times either atom's nearest distance, with each distance scaled by the two covalent radii. A contact with under a fifth of the density of the densest one between the same elements is left out, as is one whose line dips twice. Along each pair's straight line the density of all electrons was interpolated, and its least value found. That lies close to the bond critical point of an unbent bond. It is low where closed shells touch, and higher where electrons are shared. Its place divides the distance into two radii.

| Pair | Distance (Å) | In the cell | Least density (e/Å³) | First radius (Å) | Second radius (Å) |
| --- | --- | --- | --- | --- | --- |
| Lu2–F4 | 2.139 | 2 | 0.514 | 1.13 | 1.01 |
| Lu1–F3 | 2.146 | 2 | 0.506 | 1.14 | 1.01 |
| Lu1–F1 | 2.148 | 2 | 0.492 | 1.14 | 1.01 |
| Lu2–F2 | 2.155 | 2 | 0.485 | 1.14 | 1.01 |
| Lu1–F4 | 2.157 | 2 | 0.488 | 1.14 | 1.01 |
| Lu2–F3 | 2.159 | 2 | 0.488 | 1.14 | 1.01 |
| Cr3–I2 | 2.712 | 2 | 0.340 | 1.14 | 1.57 |
| Cr2–I2 | 2.718 | 2 | 0.334 | 1.14 | 1.58 |
| Cr1–I6 | 2.719 | 2 | 0.334 | 1.14 | 1.58 |
| Cr2–I6 | 2.721 | 2 | 0.332 | 1.14 | 1.58 |
| Cr1–I7 | 2.730 | 2 | 0.329 | 1.15 | 1.58 |
| Cr2–I11 | 2.731 | 2 | 0.327 | 1.15 | 1.58 |
| Cr1–I3 | 2.732 | 2 | 0.323 | 1.15 | 1.58 |
| Cr2–I16 | 2.732 | 2 | 0.326 | 1.15 | 1.58 |
| Cr1–I8 | 2.734 | 2 | 0.325 | 1.15 | 1.59 |
| Cr1–I16 | 2.735 | 2 | 0.325 | 1.15 | 1.59 |
| Cr2–I9 | 2.735 | 2 | 0.324 | 1.15 | 1.59 |
| Cr2–I10 | 2.735 | 2 | 0.324 | 1.15 | 1.59 |
| Cr3–I9 | 2.735 | 2 | 0.327 | 1.15 | 1.59 |
| Cr3–I14 | 2.736 | 2 | 0.323 | 1.15 | 1.59 |
| Cr3–I15 | 2.736 | 2 | 0.325 | 1.15 | 1.59 |
| Cr3–I13 | 2.740 | 2 | 0.320 | 1.15 | 1.59 |
| Cr3–I5 | 2.770 | 2 | 0.298 | 1.14 | 1.63 |
| Cr1–I12 | 2.772 | 2 | 0.296 | 1.14 | 1.64 |
| Lu1–I5 | 2.960 | 2 | 0.274 | 1.33 | 1.63 |
| Lu2–I4 | 2.976 | 2 | 0.259 | 1.34 | 1.64 |
| Lu2–I12 | 2.979 | 2 | 0.260 | 1.34 | 1.64 |
| Lu1–I13 | 2.983 | 2 | 0.258 | 1.31 | 1.67 |
| Lu2–I3 | 2.989 | 2 | 0.256 | 1.32 | 1.67 |
| Lu1–I1 | 2.997 | 2 | 0.252 | 1.35 | 1.65 |

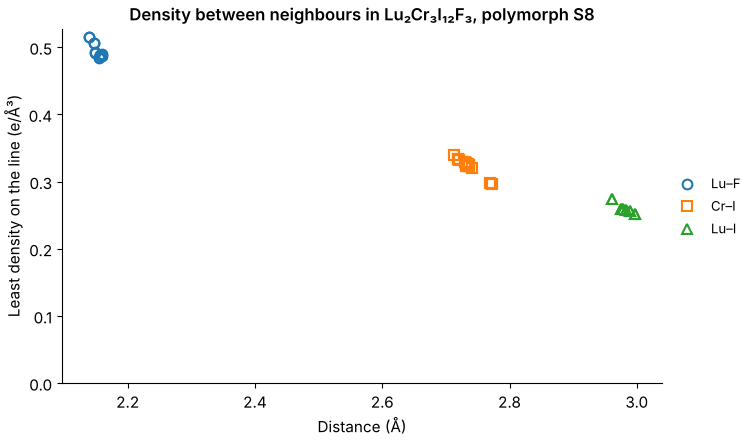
The least electron density on the straight line between each pair of neighbours, against their distance.

This is the density in e/Å³ along the densest contact of each pair of elements, against the share of the way from the first atom to the second.

| Share | Lu–F, 2.14 Å | Cr–I, 2.71 Å | Lu–I, 2.96 Å |
| --- | --- | --- | --- |
| 0.15 | 72 | 11 | 17.9 |
| 0.20 | 20.9 | 4.87 | 6.23 |
| 0.25 | 8.89 | 1.9 | 2.61 |
| 0.30 | 4.61 | 0.798 | 1.11 |
| 0.35 | 2.45 | 0.436 | 0.52 |
| 0.40 | 1.32 | 0.344 | 0.312 |
| 0.45 | 0.766 | 0.353 | 0.274 |
| 0.50 | 0.545 | 0.409 | 0.308 |
| 0.55 | 0.525 | 0.507 | 0.391 |
| 0.60 | 0.679 | 0.66 | 0.523 |
| 0.65 | 1.05 | 0.896 | 0.723 |
| 0.70 | 1.75 | 1.36 | 1.06 |
| 0.75 | 3.02 | 2.82 | 1.93 |
| 0.80 | 5.24 | 8.33 | 5.45 |
| 0.85 | 8.68 | 24.9 | 19 |

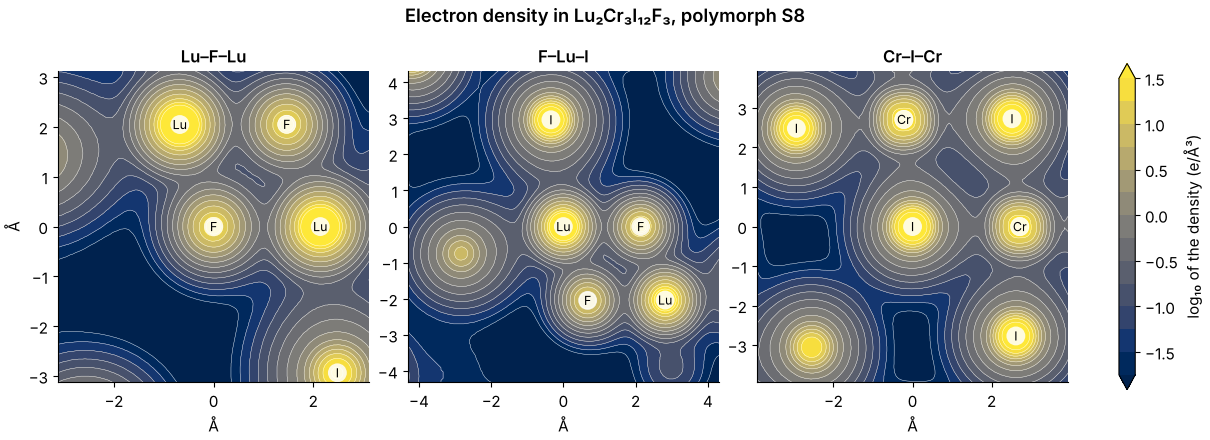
The density of all electrons in planes through Lu–F–Lu, F–Lu–I and Cr–I–Cr, with contours a quarter of a decade apart. Atoms within 0.35 Å of a plane are labelled.

The electron localisation function, ELF, is near 1 where electrons pair, 0.5 in a uniform gas, and near 0 between closed shells. It was found from the smooth valence orbitals, as the mean of the two spins', on a grid of 50×72×96 points, so it is only qualitative near a nucleus, and means nothing inside the cores. These are its values along the same lines.

| Share | Lu–F | Cr–I | Lu–I |
| --- | --- | --- | --- |
| 0.25 | 0.69 | 0.48 | 0.62 |
| 0.30 | 0.67 | 0.23 | 0.46 |
| 0.35 | 0.58 | 0.12 | 0.25 |
| 0.40 | 0.41 | 0.22 | 0.16 |
| 0.45 | 0.22 | 0.50 | 0.26 |
| 0.50 | 0.12 | 0.76 | 0.57 |
| 0.55 | 0.17 | 0.86 | 0.80 |
| 0.60 | 0.39 | 0.88 | 0.87 |
| 0.65 | 0.66 | 0.88 | 0.88 |
| 0.70 | 0.81 | 0.86 | 0.87 |
| 0.75 | 0.83 | 0.81 | 0.84 |

| Pair | Mean ELF where the density is least |
| --- | --- |
| Lu–F | 0.13 |
| Cr–I | 0.30 |
| Lu–I | 0.23 |

Its maxima above 0.6 that lie over 0.45 Å from every nucleus mark bonding pairs, lone pairs, or the closed outer shell of an anion or a cation. One this close to a heavy atom can lie inside its core. In a void with almost no density the function is unreliable. Those over 0.5 Å beyond the nearest atom's covalent radius aren't listed. This is the highest beside each site.

| Nearest site | ELF | Fractional position | Distance (Å) | Next nearest | Its distance (Å) |
| --- | --- | --- | --- | --- | --- |
| I7 | 0.93 | 0.780 0.028 0.062 | 1.05 | Cr1 | 3.14 |
| I8 | 0.93 | 0.220 0.042 0.073 | 1.01 | Cr1 | 3.11 |
| I15 | 0.93 | 0.640 0.833 0.667 | 1.03 | Cr3 | 3.13 |
| I2 | 0.93 | 0.720 0.403 0.594 | 0.99 | Cr3 | 3.08 |
| I16 | 0.92 | 0.500 0.000 0.792 | 1.02 | Cr2 | 3.15 |
| I11 | 0.92 | 0.420 0.431 0.865 | 1.01 | Cr2 | 3.16 |
| I9 | 0.92 | 0.880 0.014 0.812 | 0.96 | Cr2 | 3.07 |
| I6 | 0.92 | 0.680 0.403 0.010 | 0.98 | Cr2 | 3.08 |
| I14 | 0.92 | 0.180 0.764 0.531 | 1.01 | Cr3 | 3.20 |
| I10 | 0.92 | 0.960 0.375 0.740 | 1.02 | Cr2 | 3.08 |
| I3 | 0.92 | 0.660 0.903 0.208 | 1.01 | Cr1 | 3.18 |
| I5 | 0.92 | 0.740 0.486 0.396 | 0.99 | Cr3 | 3.19 |
| I12 | 0.92 | 0.280 0.389 0.990 | 0.98 | Cr1 | 3.19 |
| I13 | 0.92 | 0.120 0.431 0.635 | 0.98 | Cr3 | 3.17 |
| I1 | 0.91 | 0.520 0.194 0.385 | 0.96 | I3 | 3.40 |
| I4 | 0.91 | 0.660 0.597 0.188 | 1.02 | I6 | 3.53 |
| F3 | 0.85 | 0.060 0.306 0.219 | 0.55 | Lu1 | 2.50 |
| F4 | 0.85 | 0.340 0.514 0.396 | 0.53 | Lu1 | 2.50 |
| F2 | 0.85 | 0.100 0.611 0.229 | 0.54 | Lu2 | 2.42 |
| F1 | 0.85 | 0.960 0.167 0.344 | 0.54 | Lu1 | 2.38 |
| Cr2 | 0.77 | 0.700 0.278 0.823 | 0.49 | I10 | 2.46 |
| Cr1 | 0.77 | 0.540 0.847 0.021 | 0.47 | I7 | 2.45 |
| Cr3 | 0.77 | 0.960 0.639 0.615 | 0.48 | I13 | 2.44 |
| Lu1 | 0.71 | 0.160 0.403 0.406 | 0.57 | F4 | 1.75 |
| Lu2 | 0.71 | 0.220 0.764 0.229 | 0.59 | F2 | 1.83 |

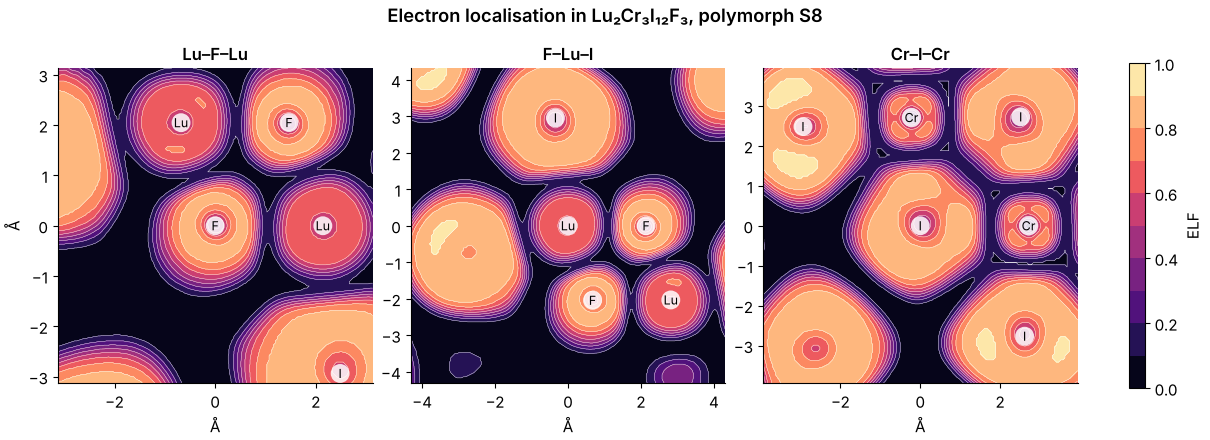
The electron localisation function of the valence electrons in planes through Lu–F–Lu, F–Lu–I and Cr–I–Cr. Atoms within 0.35 Å of a plane are labelled, and values inside their cores mean nothing. Any specks or ragged edges where the density is low are numerical noise.

VASP averages an electron's electrostatic energy in the smooth density over a small sphere round each nucleus. Between atoms of one element, a lower energy tends to bind the core electrons more tightly. It isn't a core level, which also feels exchange and correlation, and the true shape of the atom's own shells inside its sphere. So calculated core levels can split by more or less. These are VASP's values in eV, with the atoms in order of atomic number.

```
 average (electrostatic) potential at core
       1-121.0037       2-121.1084       3-120.7553       4-120.7553       5-120.7279
       6-120.7279       7-101.5551       8-101.5552       9-101.5147      10-101.5147
      11-101.5634      12-101.5634      13 -97.9663      14 -98.2024      15 -97.9466
      16 -98.2024      17 -97.9466      18 -97.7831      19 -98.0888      20 -98.1811
      21 -98.0888      22 -98.1811      23 -98.1544      24 -98.1727      25 -98.1549
      26 -98.1549      27 -98.1558      28 -98.1655      29 -97.9851      30 -98.0090
      31 -97.9851      32 -98.0090      33 -98.1966      34 -98.1336      35 -98.1341
      36 -98.1341      37 -41.1103      38 -41.1103      39 -41.1172      40 -41.1172
```

| Site | Energy at the core (eV) | Below the element's mean (eV) | Madelung potential of the Bader charges (V) | Of the nominal charges (V) |
| --- | --- | --- | --- | --- |
| Lu1 | -41.110 | 0.00 | -15.11 | -21.20 |
| Lu2 | -41.117 | 0.00 | -15.15 | -21.08 |
| Cr1 | -101.555 | +0.01 | -8.69 | -19.53 |
| Cr2 | -101.515 | -0.03 | -8.70 | -19.63 |
| Cr3 | -101.563 | +0.02 | -8.75 | -19.61 |
| I1 | -97.966 | -0.12 | +5.17 | +6.88 |
| I2 | -98.202 | +0.11 | +3.90 | +9.83 |
| I3 | -97.947 | -0.14 | +4.87 | +8.93 |
| I4 | -97.783 | -0.31 | +5.52 | +7.46 |
| I5 | -98.089 | 0.00 | +4.76 | +8.82 |
| I6 | -98.181 | +0.09 | +3.99 | +10.00 |
| I7 | -98.154 | +0.07 | +3.79 | +9.94 |
| I8 | -98.173 | +0.08 | +3.94 | +9.82 |
| I9 | -98.155 | +0.07 | +3.72 | +9.67 |
| I10 | -98.156 | +0.07 | +3.61 | +9.34 |
| I11 | -98.165 | +0.08 | +3.61 | +9.36 |
| I12 | -97.985 | -0.10 | +4.89 | +8.66 |
| I13 | -98.009 | -0.08 | +4.89 | +8.66 |
| I14 | -98.197 | +0.11 | +4.01 | +9.93 |
| I15 | -98.134 | +0.04 | +3.84 | +9.92 |
| I16 | -98.134 | +0.05 | +3.75 | +9.69 |
| F1 | -121.004 | +0.16 | +12.48 | +16.19 |
| F2 | -121.108 | +0.26 | +12.39 | +16.10 |
| F3 | -120.755 | -0.09 | +11.77 | +15.50 |
| F4 | -120.728 | -0.12 | +11.92 | +15.55 |

The Madelung potentials are Ewald sums over point charges at the other nuclei. A higher one binds electrons more tightly, but it leaves out the atom's own charge and the shapes of its neighbours, so it need not follow small shifts. Their energy, E = ½ Σ qV, is -3.82 eV per atom with the Bader charges and -11.52 with the nominal ones.

## Thermal expansion and heat capacity of polymorph S8

The phonons here are calculated in the learned interatomic potential that was used for the structure search.

A harmonic crystal doesn't expand. A real one does because its frequencies change with strain, so that straining it can lower the phonons' free energy at the cost of some elastic energy. Two routes are taken. The first expands to first order about the static structure, which gives every direction. The second finds the least of the free energy over several volumes, which also gives the bulk modulus against temperature, but it keeps the static shape of the cell at each volume. Neither includes the change of frequency that the phonons' own amplitudes bring.

### Polymorph S8

The structure (Cm, 40 atoms) was taken from DFT and relaxed again in the learned potential, since phonons need a structure at rest in the forces that are used. Its volume went from 34.698 to 33.831 Å³ per atom, a change of −2.5%, and the furthest that an atom moved within the cell was 0.091 Å. The conventional cell is then a = 28.772, b = 11.773 and c = 8.009 Å, with α = 90.0°, β = 94.0° and γ = 90.0°.

The force constants come from moving each of the 40 atoms of the primitive cell by ±0.02 Å along three axes, in a supercell of 1280 atoms whose shortest repeat is 37.6 Å. On a mesh of 10×8×6 wave vectors, which avoids Γ, the frequencies reach 13.57 THz and average 4.16 THz. The lowest is 0.09 THz, so none is imaginary.

The mesh's modes are spread as follows, per atom of the crystal. Each mode is divided among the elements by their shares of its kinetic energy.

| Frequency (THz) | All | F | Cr | I | Lu |
| --- | --- | --- | --- | --- | --- |
| 0.00 to 0.45 | 0.0278 | 0.0009 | 0.0018 | 0.0197 | 0.0055 |
| 0.45 to 0.90 | 0.1661 | 0.0051 | 0.0080 | 0.1201 | 0.0329 |
| 0.90 to 1.36 | 0.2243 | 0.0049 | 0.0071 | 0.1736 | 0.0387 |
| 1.36 to 1.81 | 0.2841 | 0.0039 | 0.0073 | 0.2430 | 0.0299 |
| 1.81 to 2.26 | 0.2580 | 0.0026 | 0.0118 | 0.2290 | 0.0146 |
| 2.26 to 2.71 | 0.2037 | 0.0055 | 0.0113 | 0.1697 | 0.0172 |
| 2.71 to 3.17 | 0.2294 | 0.0178 | 0.0114 | 0.1854 | 0.0147 |
| 3.17 to 3.62 | 0.3566 | 0.0297 | 0.0015 | 0.3150 | 0.0104 |
| 3.62 to 4.07 | 0.2734 | 0.0128 | 0.0005 | 0.2288 | 0.0313 |
| 4.07 to 4.52 | 0.1166 | 0.0372 | 0.0005 | 0.0457 | 0.0331 |
| 4.52 to 4.98 | 0.0288 | 0.0062 | 0.0002 | 0.0040 | 0.0184 |
| 4.98 to 5.43 | 0.0511 | 0.0223 | 0.0009 | 0.0035 | 0.0245 |
| 5.43 to 5.88 | 0.0301 | 0.0210 | 0.0014 | 0.0013 | 0.0064 |
| 6.33 to 6.78 | 0.1145 | 0.0007 | 0.0968 | 0.0165 | 0.0005 |
| 6.78 to 7.24 | 0.1676 | 0.0010 | 0.1433 | 0.0226 | 0.0007 |
| 7.24 to 7.69 | 0.1429 | 0.0003 | 0.1244 | 0.0180 | 0.0002 |
| 7.69 to 8.14 | 0.0250 | 0.0000 | 0.0217 | 0.0032 | 0.0000 |
| 9.50 to 9.95 | 0.0500 | 0.0447 | 0.0001 | 0.0003 | 0.0049 |
| 9.95 to 10.40 | 0.0250 | 0.0221 | 0.0000 | 0.0000 | 0.0028 |
| 10.40 to 10.86 | 0.0750 | 0.0698 | 0.0001 | 0.0000 | 0.0051 |
| 10.86 to 11.31 | 0.0125 | 0.0114 | 0.0000 | 0.0000 | 0.0011 |
| 11.31 to 11.76 | 0.0125 | 0.0113 | 0.0000 | 0.0000 | 0.0011 |
| 11.76 to 12.21 | 0.0125 | 0.0114 | 0.0000 | 0.0000 | 0.0010 |
| 12.21 to 12.67 | 0.0154 | 0.0143 | 0.0000 | 0.0000 | 0.0011 |
| 12.67 to 13.12 | 0.0221 | 0.0207 | 0.0000 | 0.0001 | 0.0013 |
| 13.12 to 13.57 | 0.0750 | 0.0724 | 0.0000 | 0.0001 | 0.0025 |

#### Heat capacity and entropy

With x = hν/kT, a mode adds k·x²eˣ/(eˣ − 1)² to the heat capacity, k[x/(eˣ − 1) − ln(1 − e⁻ˣ)] to the entropy, and hν/2 + kT ln(1 − e⁻ˣ) to the free energy. These are averaged over the mesh, and given per atom. The mean square frequency is 27.10 THz², which corresponds to a Debye temperature of (h/k)·√(5⟨ν²⟩/3) = 323 K.

| T (K) | Free energy (meV) | Energy (meV) | Entropy (k) | Cv (k) | Cv (J/(g K)) |
| --- | --- | --- | --- | --- | --- |
| 0 | 25.84 | 25.84 | 0.0000 | 0.0000 | 0.0000 |
| 30 | 25.39 | 26.68 | 0.4981 | 0.8211 | 0.0655 |
| 40 | 24.84 | 27.52 | 0.7791 | 1.1387 | 0.0908 |
| 50 | 24.04 | 28.62 | 1.0624 | 1.4014 | 0.1117 |
| 75 | 21.03 | 32.18 | 1.7265 | 1.8686 | 0.1490 |
| 100 | 16.67 | 36.55 | 2.3079 | 2.1669 | 0.1728 |
| 125 | 11.14 | 41.45 | 2.8145 | 2.3684 | 0.1888 |
| 150 | 4.58 | 46.72 | 3.2595 | 2.5093 | 0.2001 |
| 200 | −11.13 | 57.94 | 4.0080 | 2.6849 | 0.2141 |
| 250 | −29.76 | 69.74 | 4.6187 | 2.7836 | 0.2219 |
| 300 | −50.79 | 81.88 | 5.1319 | 2.8433 | 0.2267 |
| 350 | −73.88 | 94.22 | 5.5733 | 2.8818 | 0.2298 |
| 400 | −98.74 | 106.69 | 5.9599 | 2.9078 | 0.2318 |
| 450 | −125.17 | 119.26 | 6.3035 | 2.9262 | 0.2333 |
| 500 | −153.01 | 131.90 | 6.6125 | 2.9397 | 0.2344 |
| 600 | −212.38 | 157.32 | 7.1502 | 2.9575 | 0.2358 |
| 700 | −276.01 | 182.85 | 7.6070 | 2.9685 | 0.2367 |
| 800 | −343.31 | 208.47 | 8.0039 | 2.9757 | 0.2372 |
| 900 | −413.82 | 234.13 | 8.3547 | 2.9807 | 0.2376 |
| 1000 | −487.20 | 259.83 | 8.6689 | 2.9842 | 0.2379 |

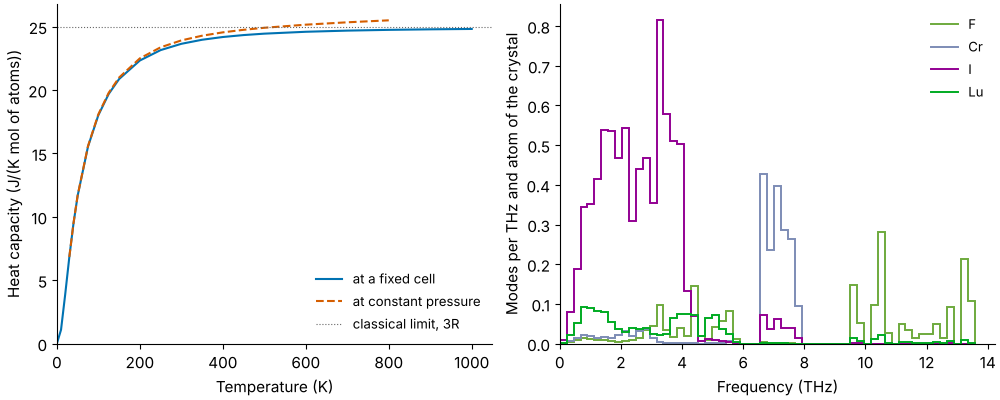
The lattice's heat capacity in S8 (left), and the density of the phonons from which it comes, divided among the elements by their shares of each mode's kinetic energy (right). The curve at constant pressure ends before the strain from warming passes 1.7% in the mean or 3% in one direction.

#### Stiffness

The cell was strained by ±0.6% in each of the six Voigt directions, with shears as engineering strains, and its atoms were relaxed each time. x, y and z are the Cartesian axes in which the conventional cell's unit vectors are a = (−1.000, 0.000, 0.000), b = (0.000, 1.000, 0.000), c = (0.070, 0.000, −0.998). Stresses are in GPa, and positive in tension.

| Strain | xx | yy | zz | yz | xz | xy | Energy (meV/atom) | Largest shift (Å) |
| --- | --- | --- | --- | --- | --- | --- | --- | --- |
| +xx | 0.170 | 0.078 | 0.057 | 0.000 | −0.052 | 0.000 | 0.112 | 0.018 |
| −xx | −0.175 | −0.081 | −0.061 | 0.000 | 0.052 | 0.000 | 0.114 | 0.018 |
| +yy | 0.078 | 0.268 | 0.031 | 0.000 | −0.025 | 0.000 | 0.174 | 0.014 |
| −yy | −0.080 | −0.278 | −0.032 | 0.000 | 0.025 | 0.000 | 0.178 | 0.014 |
| +zz | 0.058 | 0.031 | 0.090 | 0.000 | −0.009 | 0.000 | 0.062 | 0.022 |
| −zz | −0.060 | −0.032 | −0.101 | 0.000 | 0.009 | 0.000 | 0.066 | 0.022 |
| +yz | −0.001 | 0.000 | 0.000 | 0.023 | −0.001 | −0.019 | 0.018 | 0.016 |
| −yz | −0.001 | 0.000 | 0.000 | −0.023 | −0.001 | 0.019 | 0.018 | 0.016 |
| +xz | −0.053 | −0.025 | −0.009 | 0.000 | 0.047 | 0.000 | 0.033 | 0.015 |
| −xz | 0.051 | 0.025 | 0.009 | 0.000 | −0.048 | 0.000 | 0.034 | 0.014 |
| +xy | −0.001 | 0.000 | 0.000 | −0.019 | 0.000 | 0.065 | 0.044 | 0.014 |
| −xy | −0.001 | 0.000 | 0.000 | 0.019 | 0.000 | −0.065 | 0.044 | 0.014 |

Each column of the stiffness is the difference between two such stresses over 0.012. So C₁₁ = (0.170 − (−0.175))/0.012 = 28.8 GPa. Making the matrix symmetric and giving it the relaxed structure's symmetry changes no entry by more than 0.1 GPa.

| C (GPa) | xx | yy | zz | yz | xz | xy |
| --- | --- | --- | --- | --- | --- | --- |
| xx | 28.8 | 13.2 | 9.9 | 0.0 | −8.7 | 0.0 |
| yy | 13.2 | 45.5 | 5.2 | 0.0 | −4.2 | 0.0 |
| zz | 9.9 | 5.2 | 15.9 | 0.0 | −1.5 | 0.0 |
| yz | 0.0 | 0.0 | 0.0 | 3.8 | 0.0 | −3.1 |
| xz | −8.7 | −4.2 | −1.5 | 0.0 | 7.9 | 0.0 |
| xy | 0.0 | 0.0 | 0.0 | −3.1 | 0.0 | 10.8 |

Its least eigenvalue is 2.6 GPa, so it resists every strain. Its inverse is the compliance S, and one over the sum of S's upper left nine entries is the static bulk modulus under even pressure, 11.7 GPa.

#### Grüneisen parameters

The force constants were calculated again in each of the twelve strained cells. A mode with eigenvector e and angular frequency ω then has γᵢ = −⟨e|∂D/∂εᵢ|e⟩/(2ω²) = −∂ln ω/∂εᵢ, where D is the dynamical matrix, and its volume parameter is the mean of γ along x, y and z. The optical modes at Γ are these. Each tensor is given the relaxed structure's symmetry, since a supercell can have less. Modes within 0.005 THz share their mean. No separate long-range electric term is added to the phonons, so the splitting of longitudinal from transverse optical modes is missing at Γ and rough near it.

| Mode | THz | Mostly | γ xx | γ yy | γ zz | γ volume |
| --- | --- | --- | --- | --- | --- | --- |
| 4 | 0.63 | I 65% | 1.82 | 1.06 | 0.30 | 1.06 |
| 5 | 0.71 | I 93% | 3.20 | −1.36 | −0.26 | 0.53 |
| 6 | 0.73 | I 82% | 4.03 | 1.29 | 1.48 | 2.27 |
| 7 | 0.81 | I 75% | 1.73 | −1.46 | −0.26 | 0.00 |
| 8 | 0.88 | I 57% | 1.05 | 0.70 | 0.29 | 0.68 |
| 9 | 0.91 | I 79% | 2.01 | 0.49 | 0.63 | 1.04 |
| 10 | 0.93 | I 84% | 0.79 | 1.76 | −0.29 | 0.75 |
| 11 | 1.10 | I 83% | 1.36 | 2.49 | 1.60 | 1.82 |
| 12 | 1.11 | I 55% | 0.33 | −0.76 | 0.16 | −0.09 |
| 13 | 1.16 | I 84% | 0.86 | 0.14 | 0.16 | 0.39 |
| 14 | 1.20 | I 85% | 2.15 | 1.56 | 1.95 | 1.88 |
| 15 | 1.26 | I 65% | 0.76 | −0.52 | 0.06 | 0.10 |
| 16 | 1.29 | I 96% | 1.30 | 2.16 | 0.27 | 1.24 |
| 17 | 1.34 | I 66% | 0.34 | 1.00 | 0.17 | 0.50 |
| 18 | 1.35 | I 53% | 0.58 | −0.26 | 0.29 | 0.20 |
| 19 | 1.40 | I 90% | 1.81 | 0.64 | 0.26 | 0.90 |
| 20 | 1.43 | I 91% | 1.17 | 2.25 | 0.39 | 1.27 |
| 21 | 1.45 | I 91% | 0.69 | 2.52 | 0.11 | 1.11 |
| 22 | 1.56 | I 86% | 0.83 | 1.72 | 0.99 | 1.18 |
| 23 | 1.58 | I 80% | 0.65 | 0.26 | 0.17 | 0.36 |
| 24 | 1.59 | I 97% | 0.83 | 2.49 | 0.64 | 1.32 |
| 25 | 1.64 | I 61% | 0.69 | −0.22 | 0.39 | 0.29 |
| 26 | 1.69 | I 91% | 1.50 | 1.94 | 0.67 | 1.37 |
| 27 | 1.74 | I 97% | 0.44 | 1.75 | 1.29 | 1.16 |
| 28 | 1.80 | I 94% | 1.55 | 1.96 | 0.54 | 1.35 |
| 29 | 1.85 | I 87% | 1.08 | 0.63 | 0.77 | 0.83 |
| 30 | 1.88 | I 86% | 1.05 | 1.75 | 0.40 | 1.06 |
| 31 | 1.90 | I 73% | 1.02 | 0.75 | 0.51 | 0.76 |
| 32 | 1.96 | I 85% | 0.71 | 2.34 | 0.44 | 1.16 |
| 33 | 1.97 | I 91% | 0.86 | 1.43 | 0.38 | 0.89 |
| 34 | 2.08 | I 85% | 0.56 | 0.84 | 0.81 | 0.74 |
| 35 | 2.11 | I 96% | 0.79 | 1.26 | 0.81 | 0.95 |
| 36 | 2.11 | I 90% | 0.79 | 1.26 | 0.81 | 0.95 |
| 37 | 2.15 | I 96% | 1.10 | 2.34 | 0.66 | 1.37 |
| 38 | 2.17 | I 97% | 0.92 | 2.14 | 0.71 | 1.26 |
| 39 | 2.22 | I 78% | 0.16 | 0.02 | 0.57 | 0.25 |
| 40 | 2.45 | I 90% | 0.59 | 0.90 | 0.80 | 0.77 |
| 41 | 2.46 | I 82% | 0.59 | 0.90 | 0.80 | 0.77 |
| 42 | 2.48 | I 86% | 0.69 | 1.08 | 0.30 | 0.69 |
| 43 | 2.49 | I 75% | 0.33 | 0.87 | 0.37 | 0.52 |
| 44 | 2.58 | I 89% | 0.85 | 1.16 | 0.56 | 0.86 |
| 45 | 2.65 | I 81% | 1.20 | 0.28 | 0.47 | 0.65 |
| 46 | 2.71 | I 85% | 0.30 | 0.46 | 1.01 | 0.59 |
| 47 | 2.73 | I 83% | 0.48 | 0.33 | 1.08 | 0.63 |
| 48 | 2.74 | I 85% | 0.73 | 0.64 | 0.47 | 0.61 |
| 49 | 2.81 | I 82% | 0.42 | 0.62 | 0.38 | 0.47 |
| 50 | 2.86 | I 78% | 0.52 | 0.49 | 0.35 | 0.45 |
| 51 | 2.89 | I 87% | 0.24 | 0.66 | 0.09 | 0.33 |
| 52 | 2.93 | I 86% | 0.09 | 0.45 | 0.54 | 0.36 |
| 53 | 2.98 | I 74% | 0.25 | 0.37 | 0.41 | 0.34 |
| 54 | 3.00 | I 86% | 0.84 | 0.82 | 0.35 | 0.67 |
| 55 | 3.09 | I 54% | 1.06 | −0.13 | 0.41 | 0.45 |
| 56 | 3.18 | I 96% | 0.31 | 0.92 | 0.25 | 0.49 |
| 57 | 3.19 | I 85% | 0.88 | 0.61 | 0.36 | 0.62 |
| 58 | 3.23 | I 98% | 0.72 | 0.69 | 0.33 | 0.58 |
| 59 | 3.24 | I 100% | 0.50 | 0.75 | 0.26 | 0.50 |
| 60 | 3.24 | I 92% | 0.69 | 0.52 | 0.51 | 0.57 |
| 61 | 3.29 | I 87% | 1.09 | 0.67 | 0.33 | 0.70 |
| 62 | 3.29 | I 65% | 0.87 | 0.05 | 0.35 | 0.43 |
| 63 | 3.30 | I 69% | 0.87 | 0.05 | 0.35 | 0.43 |
| 64 | 3.37 | I 98% | 0.50 | 0.98 | 0.42 | 0.63 |
| 65 | 3.43 | I 79% | 0.73 | 0.76 | 0.39 | 0.63 |
| 66 | 3.43 | I 99% | 0.73 | 0.76 | 0.39 | 0.63 |
| 67 | 3.44 | I 99% | 0.53 | 0.98 | 0.36 | 0.62 |
| 68 | 3.44 | I 97% | 0.53 | 0.98 | 0.36 | 0.62 |
| 69 | 3.52 | I 92% | 0.78 | 0.59 | 0.54 | 0.64 |
| 70 | 3.57 | I 66% | 1.37 | 0.48 | 0.35 | 0.74 |
| 71 | 3.64 | I 78% | 1.20 | 0.85 | 0.39 | 0.81 |
| 72 | 3.72 | I 74% | 1.32 | 1.01 | 0.46 | 0.93 |
| 73 | 3.77 | I 97% | 0.37 | 0.57 | 0.62 | 0.52 |
| 74 | 3.81 | I 94% | 0.40 | 0.67 | 0.51 | 0.53 |
| 75 | 3.82 | I 97% | 0.48 | 0.51 | 0.71 | 0.57 |
| 76 | 3.87 | I 87% | 0.78 | 0.45 | 0.47 | 0.57 |
| 77 | 3.89 | I 80% | 0.81 | 0.58 | 0.42 | 0.61 |
| 78 | 3.90 | I 93% | 0.81 | 0.58 | 0.42 | 0.61 |
| 79 | 3.92 | I 74% | 0.53 | 1.16 | 0.21 | 0.63 |
| 80 | 3.94 | I 98% | 0.53 | 0.92 | 0.36 | 0.60 |
| 81 | 4.05 | I 58% | 0.74 | 0.67 | 0.10 | 0.50 |
| 82 | 4.10 | I 63% | 1.03 | 0.94 | 0.34 | 0.77 |
| 83 | 4.26 | I 57% | 0.56 | 0.92 | 0.16 | 0.55 |
| 84 | 4.34 | F 61% | 0.21 | −0.06 | 0.05 | 0.07 |
| 85 | 4.42 | F 41% | 0.29 | 0.38 | 0.06 | 0.24 |
| 86 | 4.55 | Lu 44% | 0.29 | 0.22 | 0.02 | 0.18 |
| 87 | 4.88 | Lu 78% | 0.34 | 0.44 | 0.10 | 0.29 |
| 88 | 5.19 | F 84% | −0.21 | −0.51 | −0.05 | −0.26 |
| 89 | 5.26 | Lu 67% | 0.05 | 0.23 | 0.05 | 0.11 |
| 90 | 5.58 | F 71% | −0.26 | −0.05 | −0.08 | −0.13 |
| 91 | 6.57 | Cr 85% | 0.34 | 0.62 | 0.31 | 0.42 |
| 92 | 6.60 | Cr 85% | 0.23 | 0.73 | 0.32 | 0.43 |
| 93 | 6.63 | Cr 85% | 0.42 | 0.62 | 0.31 | 0.45 |
| 94 | 6.76 | Cr 84% | 0.41 | 0.79 | 0.41 | 0.54 |
| 95 | 6.76 | Cr 86% | 0.35 | 0.85 | 0.31 | 0.50 |
| 96 | 6.80 | Cr 83% | 0.78 | 0.23 | 0.26 | 0.42 |
| 97 | 6.99 | Cr 86% | 0.57 | 0.40 | 0.27 | 0.41 |
| 98 | 7.03 | Cr 85% | 0.27 | 0.80 | 0.38 | 0.48 |
| 99 | 7.09 | Cr 87% | 0.59 | 0.39 | 0.25 | 0.41 |
| 100 | 7.14 | Cr 85% | 0.58 | 0.55 | 0.36 | 0.49 |
| 101 | 7.20 | Cr 86% | 0.20 | 0.66 | 0.34 | 0.40 |
| 102 | 7.28 | Cr 87% | 0.64 | 0.25 | 0.29 | 0.39 |
| 103 | 7.34 | Cr 87% | 0.38 | 0.69 | 0.35 | 0.47 |
| 104 | 7.41 | Cr 88% | 0.30 | 0.72 | 0.32 | 0.45 |
| 105 | 7.52 | Cr 87% | 0.27 | 0.76 | 0.19 | 0.41 |
| 106 | 7.57 | Cr 87% | 0.68 | 0.34 | 0.34 | 0.45 |
| 107 | 7.61 | Cr 87% | 0.20 | 0.80 | 0.34 | 0.45 |
| 108 | 7.83 | Cr 87% | 0.44 | 0.68 | 0.29 | 0.47 |
| 109 | 9.54 | F 91% | 0.57 | 0.84 | 0.10 | 0.50 |
| 110 | 9.68 | F 87% | 0.43 | 0.88 | 0.05 | 0.45 |
| 111 | 10.18 | F 89% | 0.49 | 0.62 | 0.08 | 0.40 |
| 112 | 10.52 | F 86% | 0.50 | 0.58 | 0.03 | 0.37 |
| 113 | 10.54 | F 97% | 0.81 | 0.77 | 0.14 | 0.57 |
| 114 | 10.62 | F 96% | 0.80 | 0.76 | 0.18 | 0.58 |
| 115 | 11.09 | F 91% | 0.71 | 0.73 | 0.14 | 0.53 |
| 116 | 12.46 | F 94% | 0.45 | 1.07 | 0.11 | 0.54 |
| 117 | 12.59 | F 92% | 0.44 | 0.38 | 0.05 | 0.29 |
| 118 | 13.14 | F 96% | 0.01 | 0.08 | −0.02 | 0.02 |
| 119 | 13.18 | F 96% | −0.06 | −0.01 | −0.05 | −0.04 |
| 120 | 13.49 | F 98% | 0.32 | 0.88 | 0.02 | 0.41 |

Over the whole mesh, with the branches numbered by frequency at each wave vector:

| Branch | Range (THz) | Mean γ | Its standard deviation | Heat capacity at 300 K (k) | Mostly |
| --- | --- | --- | --- | --- | --- |
| 1 | 0.09 to 0.61 | 1.15 | 0.62 | 0.987 | I 67% |
| 2 | 0.13 to 0.67 | 1.52 | 0.52 | 0.999 | I 73% |
| 3 | 0.17 to 0.71 | 1.63 | 0.52 | 0.999 | I 72% |
| 4 | 0.50 to 0.76 | 1.45 | 0.46 | 0.999 | I 73% |
| 5 | 0.62 to 0.82 | 1.42 | 0.49 | 0.999 | I 76% |
| 6 | 0.68 to 0.89 | 1.26 | 0.41 | 0.999 | I 70% |
| 7 | 0.75 to 0.92 | 1.46 | 0.42 | 0.998 | I 74% |
| 8 | 0.79 to 0.96 | 1.36 | 0.47 | 0.998 | I 71% |
| 9 | 0.86 to 0.99 | 1.25 | 0.39 | 0.998 | I 73% |
| 10 | 0.91 to 1.06 | 1.12 | 0.42 | 0.998 | I 73% |
| 11 | 0.97 to 1.13 | 1.05 | 0.30 | 0.998 | I 76% |
| 12 | 1.02 to 1.16 | 1.06 | 0.30 | 0.997 | I 78% |
| 13 | 1.07 to 1.22 | 1.04 | 0.33 | 0.997 | I 78% |
| 14 | 1.14 to 1.29 | 0.95 | 0.34 | 0.997 | I 80% |
| 15 | 1.21 to 1.33 | 0.98 | 0.26 | 0.997 | I 79% |
| 16 | 1.27 to 1.36 | 0.92 | 0.29 | 0.996 | I 82% |
| 17 | 1.31 to 1.41 | 1.01 | 0.28 | 0.996 | I 84% |
| 18 | 1.34 to 1.45 | 0.88 | 0.29 | 0.996 | I 80% |
| 19 | 1.39 to 1.50 | 0.94 | 0.22 | 0.996 | I 83% |
| 20 | 1.44 to 1.53 | 0.99 | 0.21 | 0.995 | I 86% |
| 21 | 1.45 to 1.54 | 0.81 | 0.25 | 0.995 | I 83% |
| 22 | 1.52 to 1.58 | 0.96 | 0.26 | 0.995 | I 85% |
| 23 | 1.55 to 1.62 | 0.94 | 0.25 | 0.995 | I 85% |
| 24 | 1.60 to 1.65 | 1.06 | 0.17 | 0.994 | I 87% |
| 25 | 1.63 to 1.68 | 0.94 | 0.22 | 0.994 | I 83% |
| 26 | 1.68 to 1.74 | 1.17 | 0.15 | 0.994 | I 91% |
| 27 | 1.72 to 1.77 | 1.15 | 0.10 | 0.994 | I 90% |
| 28 | 1.76 to 1.81 | 1.07 | 0.15 | 0.993 | I 89% |
| 29 | 1.80 to 1.84 | 1.00 | 0.10 | 0.993 | I 91% |
| 30 | 1.83 to 1.88 | 0.96 | 0.08 | 0.993 | I 87% |
| 31 | 1.87 to 1.93 | 1.00 | 0.13 | 0.992 | I 87% |
| 32 | 1.91 to 2.01 | 1.06 | 0.12 | 0.992 | I 89% |
| 33 | 1.96 to 2.07 | 1.00 | 0.08 | 0.991 | I 89% |
| 34 | 2.04 to 2.10 | 0.91 | 0.10 | 0.991 | I 90% |
| 35 | 2.07 to 2.11 | 0.88 | 0.11 | 0.991 | I 90% |
| 36 | 2.10 to 2.15 | 0.90 | 0.09 | 0.990 | I 90% |
| 37 | 2.12 to 2.17 | 0.95 | 0.18 | 0.990 | I 89% |
| 38 | 2.14 to 2.19 | 1.11 | 0.16 | 0.990 | I 90% |
| 39 | 2.18 to 2.35 | 0.58 | 0.20 | 0.989 | I 81% |
| 40 | 2.32 to 2.44 | 0.58 | 0.09 | 0.988 | I 76% |
| 41 | 2.37 to 2.47 | 0.69 | 0.08 | 0.988 | I 85% |
| 42 | 2.41 to 2.52 | 0.74 | 0.09 | 0.987 | I 86% |
| 43 | 2.47 to 2.58 | 0.64 | 0.12 | 0.987 | I 85% |
| 44 | 2.54 to 2.60 | 0.55 | 0.11 | 0.986 | I 83% |
| 45 | 2.59 to 2.66 | 0.51 | 0.16 | 0.985 | I 82% |
| 46 | 2.61 to 2.70 | 0.60 | 0.11 | 0.985 | I 86% |
| 47 | 2.68 to 2.73 | 0.56 | 0.14 | 0.984 | I 84% |
| 48 | 2.73 to 2.78 | 0.50 | 0.12 | 0.984 | I 84% |
| 49 | 2.77 to 2.82 | 0.52 | 0.09 | 0.983 | I 76% |
| 50 | 2.81 to 2.87 | 0.48 | 0.09 | 0.983 | I 74% |
| 51 | 2.83 to 2.90 | 0.53 | 0.07 | 0.983 | I 83% |
| 52 | 2.91 to 2.98 | 0.38 | 0.06 | 0.982 | I 87% |
| 53 | 2.94 to 2.99 | 0.40 | 0.06 | 0.981 | I 85% |
| 54 | 3.01 to 3.10 | 0.62 | 0.07 | 0.980 | I 83% |
| 55 | 3.08 to 3.13 | 0.49 | 0.03 | 0.980 | I 69% |
| 56 | 3.14 to 3.19 | 0.51 | 0.04 | 0.979 | I 87% |
| 57 | 3.18 to 3.21 | 0.53 | 0.05 | 0.979 | I 87% |
| 58 | 3.19 to 3.25 | 0.55 | 0.03 | 0.978 | I 91% |
| 59 | 3.21 to 3.27 | 0.54 | 0.03 | 0.978 | I 92% |
| 60 | 3.24 to 3.30 | 0.54 | 0.02 | 0.978 | I 92% |
| 61 | 3.28 to 3.32 | 0.57 | 0.06 | 0.977 | I 79% |
| 62 | 3.29 to 3.35 | 0.60 | 0.08 | 0.977 | I 85% |
| 63 | 3.30 to 3.36 | 0.52 | 0.03 | 0.977 | I 75% |
| 64 | 3.35 to 3.40 | 0.60 | 0.03 | 0.976 | I 94% |
| 65 | 3.36 to 3.42 | 0.63 | 0.03 | 0.976 | I 90% |
| 66 | 3.38 to 3.45 | 0.63 | 0.04 | 0.975 | I 95% |
| 67 | 3.39 to 3.47 | 0.65 | 0.05 | 0.975 | I 93% |
| 68 | 3.43 to 3.50 | 0.64 | 0.04 | 0.975 | I 93% |
| 69 | 3.46 to 3.53 | 0.66 | 0.04 | 0.974 | I 91% |
| 70 | 3.49 to 3.57 | 0.69 | 0.04 | 0.974 | I 82% |
| 71 | 3.62 to 3.71 | 0.81 | 0.03 | 0.972 | I 73% |
| 72 | 3.71 to 3.76 | 0.75 | 0.13 | 0.971 | I 83% |
| 73 | 3.74 to 3.78 | 0.55 | 0.08 | 0.970 | I 91% |
| 74 | 3.75 to 3.81 | 0.55 | 0.05 | 0.970 | I 93% |
| 75 | 3.78 to 3.83 | 0.58 | 0.05 | 0.970 | I 91% |
| 76 | 3.83 to 3.86 | 0.56 | 0.02 | 0.969 | I 85% |
| 77 | 3.85 to 3.89 | 0.60 | 0.02 | 0.969 | I 92% |
| 78 | 3.88 to 3.93 | 0.58 | 0.04 | 0.968 | I 85% |
| 79 | 3.90 to 3.95 | 0.61 | 0.02 | 0.968 | I 92% |
| 80 | 3.93 to 4.04 | 0.61 | 0.02 | 0.967 | I 73% |
| 81 | 4.01 to 4.07 | 0.58 | 0.04 | 0.966 | I 60% |
| 82 | 4.08 to 4.15 | 0.69 | 0.06 | 0.965 | I 60% |
| 83 | 4.22 to 4.29 | 0.46 | 0.05 | 0.962 | I 56% |
| 84 | 4.31 to 4.37 | 0.03 | 0.05 | 0.961 | F 65% |
| 85 | 4.38 to 4.42 | 0.33 | 0.07 | 0.960 | F 36% |
| 86 | 4.40 to 4.59 | 0.20 | 0.02 | 0.958 | F 46% |
| 87 | 4.87 to 5.04 | 0.23 | 0.05 | 0.949 | Lu 75% |
| 88 | 5.09 to 5.22 | −0.02 | 0.11 | 0.945 | Lu 49% |
| 89 | 5.26 to 5.46 | −0.05 | 0.07 | 0.941 | F 56% |
| 90 | 5.48 to 5.71 | −0.11 | 0.02 | 0.936 | F 70% |
| 91 | 6.56 to 6.61 | 0.43 | 0.01 | 0.912 | Cr 84% |
| 92 | 6.57 to 6.68 | 0.43 | 0.01 | 0.911 | Cr 85% |
| 93 | 6.62 to 6.71 | 0.44 | 0.01 | 0.911 | Cr 84% |
| 94 | 6.74 to 6.77 | 0.54 | 0.01 | 0.908 | Cr 84% |
| 95 | 6.75 to 6.80 | 0.47 | 0.03 | 0.908 | Cr 85% |
| 96 | 6.80 to 6.86 | 0.45 | 0.03 | 0.906 | Cr 84% |
| 97 | 6.92 to 6.98 | 0.43 | 0.01 | 0.903 | Cr 85% |
| 98 | 7.00 to 7.10 | 0.44 | 0.03 | 0.900 | Cr 86% |
| 99 | 7.07 to 7.15 | 0.43 | 0.03 | 0.899 | Cr 86% |
| 100 | 7.11 to 7.21 | 0.44 | 0.02 | 0.898 | Cr 86% |
| 101 | 7.13 to 7.25 | 0.43 | 0.01 | 0.897 | Cr 86% |
| 102 | 7.21 to 7.31 | 0.41 | 0.02 | 0.895 | Cr 87% |
| 103 | 7.26 to 7.35 | 0.46 | 0.01 | 0.893 | Cr 87% |
| 104 | 7.33 to 7.42 | 0.42 | 0.01 | 0.892 | Cr 88% |
| 105 | 7.45 to 7.53 | 0.42 | 0.01 | 0.889 | Cr 88% |
| 106 | 7.52 to 7.58 | 0.44 | 0.01 | 0.887 | Cr 87% |
| 107 | 7.58 to 7.64 | 0.45 | 0.01 | 0.885 | Cr 86% |
| 108 | 7.74 to 7.85 | 0.46 | 0.01 | 0.880 | Cr 87% |
| 109 | 9.53 to 9.59 | 0.50 | 0.00 | 0.826 | F 92% |
| 110 | 9.68 to 9.77 | 0.46 | 0.00 | 0.821 | F 87% |
| 111 | 10.18 to 10.32 | 0.39 | 0.01 | 0.803 | F 89% |
| 112 | 10.45 to 10.54 | 0.39 | 0.04 | 0.795 | F 87% |
| 113 | 10.54 to 10.56 | 0.55 | 0.04 | 0.793 | F 96% |
| 114 | 10.61 to 10.64 | 0.58 | 0.01 | 0.790 | F 96% |
| 115 | 11.10 to 11.62 | 0.50 | 0.02 | 0.767 | F 91% |
| 116 | 11.83 to 12.44 | 0.49 | 0.02 | 0.737 | F 92% |
| 117 | 12.62 to 12.82 | 0.37 | 0.03 | 0.715 | F 94% |
| 118 | 13.14 to 13.16 | 0.01 | 0.01 | 0.700 | F 96% |
| 119 | 13.18 to 13.19 | −0.03 | 0.00 | 0.699 | F 96% |
| 120 | 13.49 to 13.57 | 0.41 | 0.00 | 0.687 | F 97% |

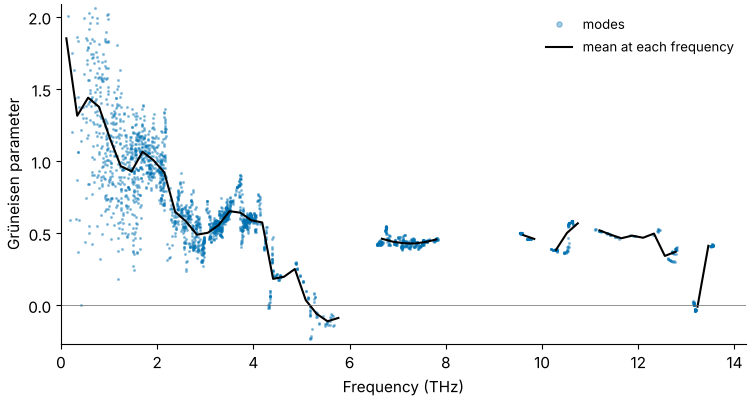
The volume Grüneisen parameters of 2,500 modes of S8 picked at random from the mesh, of which 13 lie outside the plot. A positive one softens as the crystal swells. Modes with a negative one hold 2.8% of the heat capacity at 300 K.

#### Expansion to first order

Warming at a fixed cell builds up a thermal pressure, positive in compression, whose slope with temperature is Σ c·γᵢ/V over the modes, where c is a mode's heat capacity. Letting the cell yield turns that into α = S·Σ c·γ/V. At 300 K, Cv = 2.8433 k per atom and V = 33.831 Å³ per atom, so Cv/V = 1.1603 MPa/K.

| Direction | γ, weighted by heat capacity | Thermal pressure's slope (MPa/K) | α (10⁻⁶/K) |
| --- | --- | --- | --- |
| xx | 0.726 | 0.842 | 23.46 |
| yy | 0.794 | 0.922 | 13.29 |
| zz | 0.538 | 0.624 | 22.80 |
| yz | 0.000 | 0.000 | 0.00 |
| xz | −0.069 | −0.080 | 26.93 |
| xy | 0.000 | 0.000 | 0.00 |

The first three add up to a volume coefficient of 59.6×10⁻⁶/K, and the shears are engineering strains. The tensor's principal values are 9.7, 13.3, 36.6×10⁻⁶/K. Zero-point motion alone swells the static cell by 0.37% in volume. The heat capacity at constant pressure adds T·V·α·C·α, which is 0.0324 k per atom at 300 K.

| T (K) | γ = αBV/Cv | α along a (10⁻⁶/K) | along b | along c | α volume | Volume over the static one (%) | Cp (J/(K mol of atoms)) |
| --- | --- | --- | --- | --- | --- | --- | --- |
| 30 | 1.023 | 12.43 | 4.62 | 10.78 | 29.42 | 0.409 | 6.833 |
| 40 | 0.906 | 14.81 | 6.24 | 13.30 | 36.10 | 0.442 | 9.480 |
| 50 | 0.834 | 16.62 | 7.44 | 15.03 | 40.94 | 0.480 | 11.673 |
| 75 | 0.739 | 19.45 | 9.40 | 17.53 | 48.32 | 0.593 | 15.579 |
| 100 | 0.690 | 20.95 | 10.59 | 18.82 | 52.34 | 0.719 | 18.084 |
| 125 | 0.660 | 21.82 | 11.39 | 19.57 | 54.76 | 0.853 | 19.785 |
| 150 | 0.641 | 22.37 | 11.96 | 20.03 | 56.31 | 0.992 | 20.982 |
| 200 | 0.618 | 22.98 | 12.66 | 20.53 | 58.09 | 1.279 | 22.493 |
| 250 | 0.606 | 23.29 | 13.05 | 20.78 | 59.02 | 1.572 | 23.364 |
| 300 | 0.598 | 23.47 | 13.29 | 20.92 | 59.56 | 1.868 | 23.910 |
| 350 | 0.594 | 23.57 | 13.45 | 21.01 | 59.90 | 2.167 | 24.279 |
| 400 | 0.591 | 23.65 | 13.55 | 21.06 | 60.12 | 2.467 | 24.544 |
| 450 | 0.588 | 23.70 | 13.63 | 21.10 | 60.28 | 2.768 | 24.746 |
| 500 | 0.587 | 23.73 | 13.68 | 21.13 | 60.39 | 3.070 | 24.906 |
| 600 | 0.585 | 23.78 | 13.75 | 21.17 | 60.54 | 3.674 | 25.150 |
| 700 | 0.584 | 23.81 | 13.80 | 21.19 | 60.63 | 4.280 | 25.337 |
| 800 | 0.583 | 23.82 | 13.83 | 21.21 | 60.69 | 4.887 | 25.492 |

Under 30 K the mesh is too coarse for the few modes that count. By 900 K the strain from warming has passed 1.7% in the mean or 3% in one direction, and a theory of first order gives no value.

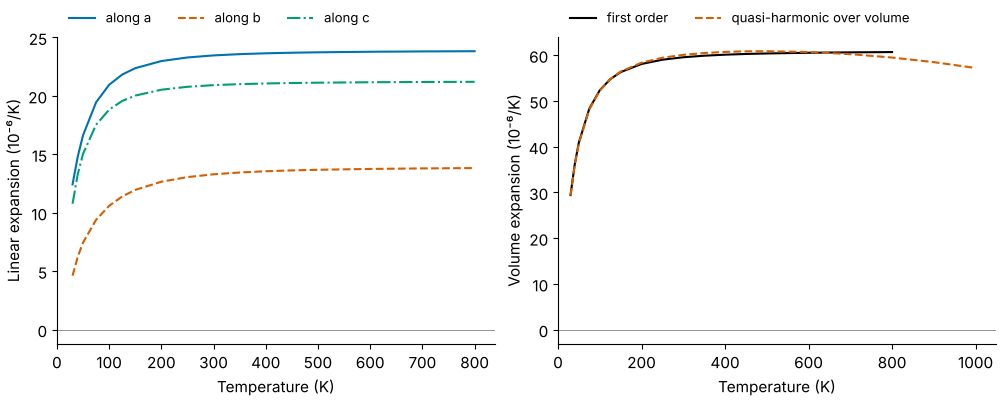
The coefficients of thermal expansion of S8, along the conventional cell's axes to first order (left) and of its volume (right). The first-order curves end before the strain from warming passes 1.7% in the mean or 3% in one direction. The quasi-harmonic curve ends where its least free energy leaves the volumes in the fit, or at 1,000 K.

#### The quasi-harmonic approximation over volume

At each of these volumes the cell's shape and the atoms were relaxed in the static potential, and the phonons were calculated again. Energies are in meV per atom, the static one being measured from the static minimum.

| Change (%) | Volume (Å³/atom) | Static energy | Static pressure (GPa) | Lowest mode (THz) | Mean (THz) | Phonons' free energy at 0 K | 300 K | 600 K | 900 K | In the fit |
| --- | --- | --- | --- | --- | --- | --- | --- | --- | --- | --- |
| −3.5 | 32.647 | 1.71 | 0.490 | 0.10 | 4.222 | 26.19 | −49.10 | −209.06 | −408.88 | yes |
| −2.0 | 33.155 | 0.53 | 0.259 | 0.10 | 4.196 | 26.03 | −49.85 | −210.53 | −411.06 | yes |
| −1.0 | 33.493 | 0.13 | 0.123 | 0.09 | 4.180 | 25.93 | −50.33 | −211.46 | −412.45 | yes |
| 0.0 | 33.831 | 0.00 | 0.000 | 0.09 | 4.165 | 25.84 | −50.79 | −212.38 | −413.82 | yes |
| 1.0 | 34.170 | 0.12 | −0.110 | 0.08 | 4.151 | 25.75 | −51.24 | −213.27 | −415.15 | yes |
| 2.0 | 34.508 | 0.46 | −0.209 | 0.08 | 4.138 | 25.67 | −51.67 | −214.11 | −416.41 | yes |
| 3.5 | 35.015 | 1.32 | −0.334 | 0.07 | 4.120 | 25.56 | −52.28 | −215.30 | −418.20 | yes |
| 5.0 | 35.523 | 2.55 | −0.435 | 0.07 | 4.105 | 25.47 | −52.83 | −216.38 | −419.81 | yes |
| 7.0 | 36.200 | 4.61 | −0.533 | 0.06 | 4.090 | 25.37 | −53.49 | −217.69 | −421.77 | yes |
| 9.5 | 37.045 | 7.63 | −0.604 | 0.04 | 4.076 | 25.29 | −54.15 | −218.98 | −423.68 | yes |

The static energy is fitted by a third-order Birch–Murnaghan curve, which gives the calculated pressures within 0.02 GPa, and the phonons' free energy by a parabola, which misses it at 300 K by at most 0.021 meV per atom. Their sum F is least at the equilibrium volume. There B = V·∂²F/∂V², α = (∂s/∂V)/B with s the entropy, and Cp = Cv + T·V·B·α².

| T (K) | Volume (Å³/atom) | B (GPa) | α volume (10⁻⁶/K) | The same to first order | Cp (J/(K mol of atoms)) |
| --- | --- | --- | --- | --- | --- |
| 0 | 33.9458 | 11.6 | 0.0 | 0.0 | 0.000 |
| 50 | 33.9843 | 11.4 | 40.7 | 40.9 | 11.694 |
| 75 | 34.0228 | 11.3 | 48.2 | 48.3 | 15.598 |
| 100 | 34.0657 | 11.2 | 52.3 | 52.3 | 18.100 |
| 125 | 34.1119 | 11.1 | 54.8 | 54.8 | 19.796 |
| 150 | 34.1591 | 11.0 | 56.4 | 56.3 | 20.989 |
| 200 | 34.2570 | 10.8 | 58.4 | 58.1 | 22.490 |
| 250 | 34.3582 | 10.6 | 59.4 | 59.0 | 23.351 |
| 300 | 34.4615 | 10.4 | 60.1 | 59.6 | 23.886 |
| 350 | 34.5649 | 10.3 | 60.5 | 59.9 | 24.243 |
| 400 | 34.6704 | 10.1 | 60.7 | 60.1 | 24.495 |
| 450 | 34.7760 | 9.9 | 60.9 | 60.3 | 24.683 |
| 500 | 34.8815 | 9.8 | 60.9 | 60.4 | 24.827 |
| 600 | 35.0948 | 9.5 | 60.7 | 60.5 | 25.036 |
| 700 | 35.3081 | 9.2 | 60.2 | 60.6 | 25.181 |
| 800 | 35.5192 | 9.0 | 59.5 | 60.7 | 25.286 |
| 900 | 35.7304 | 8.8 | 58.5 | none | 25.364 |
| 1000 | 35.9371 | 8.6 | 57.2 | none | 25.422 |

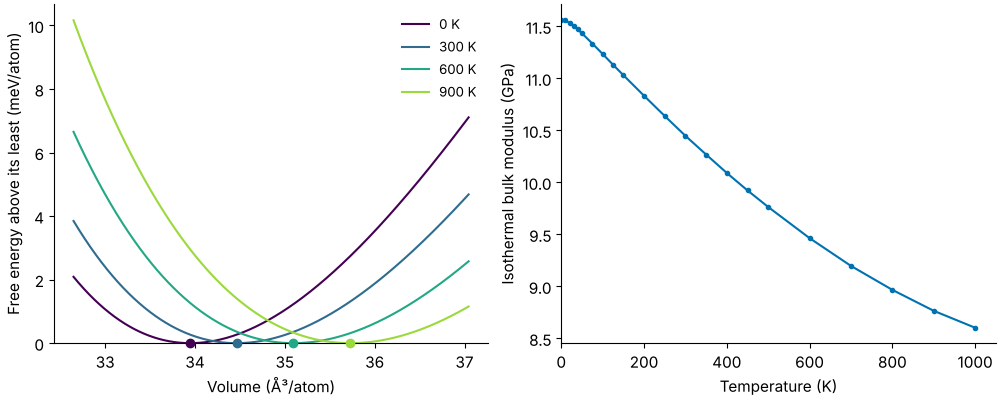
The fitted quasi-harmonic free energy of S8 against volume, each curve measured from its own lowest value, with a dot on each minimum that lies inside the range (left). The bulk modulus is the curvature at the minimum (right).

#### Error bars

The first-order calculation was repeated with a supercell of 480 atoms, a mesh of 8×6×4 and strains of ±1.0%. Its lowest mode is 0.11 THz. At 300 K the two runs give the following.

| Run | α along a (10⁻⁶/K) | along b | along c | α volume | γ = αBV/Cv | Static B (GPa) | Cp (J/(K mol of atoms)) | Entropy (J/(K mol of atoms)) |
| --- | --- | --- | --- | --- | --- | --- | --- | --- |
| Main | 23.47 | 13.29 | 20.92 | 59.56 | 0.60 | 11.66 | 23.91 | 42.67 |
| Repeated | 23.41 | 13.31 | 21.14 | 59.75 | 0.60 | 11.67 | 23.91 | 42.68 |

The fit over volume was repeated without an outer volume.

| Fit | B (GPa) | α volume (10⁻⁶/K) |
| --- | --- | --- |
| All volumes | 10.45 | 60.09 |
| Without the smallest | 10.57 | 59.88 |
| Without the largest | 10.38 | 60.73 |

| Value | Source | Arithmetic | Change |
| --- | --- | --- | --- |
| Volume expansion, first order (10⁻⁶/K) | supercell, mesh and strain | 59.75 − 59.56 | 0.19 |
| Volume expansion, first order (10⁻⁶/K) | the two theories | 60.09 − 59.56 | 0.53 |
| Volume expansion, quasi-harmonic over volume (10⁻⁶/K) | the two theories | 59.56 − 60.09 | −0.53 |
| Volume expansion, quasi-harmonic over volume (10⁻⁶/K) | the fit's range | 60.73 − 60.09 | 0.64 |
| Grüneisen parameter, αBV/Cv | supercell, mesh and strain | 0.60 − 0.60 | 0.00 |
| Grüneisen parameter, αBV/Cv | the two theories | 0.53 × 0.0100, which is BV/Cv in 10⁶ K | 0.01 |
| Cp (J/(K mol of atoms)) | supercell, mesh and strain | 23.91 − 23.91 | 0.00 |
| Cp (J/(K mol of atoms)) | the expansion's bar | 2 × 0.56/59.56 × 0.27, which is Cp − Cv | 0.01 |
| Vibrational entropy (J/(K mol of atoms)) | supercell, mesh and strain | 42.68 − 42.67 | 0.01 |
| Static bulk modulus (GPa) | supercell, mesh and strain | 11.67 − 11.66 | 0.01 |
| Bulk modulus, quasi-harmonic over volume (GPa) | the fit's range | 10.57 − 10.45 | 0.12 |

A value's bar is the root of the sum of the squares of its changes, and at least one in the last place that is printed.

### The polymorph's values

| At 300 K | Value | Error bar | The bar covers |
| --- | --- | --- | --- |
| Volume expansion, first order (10⁻⁶/K) | 59.6 | ±0.6 | supercell, mesh and strain; the two theories |
| Volume expansion, quasi-harmonic over volume (10⁻⁶/K) | 60.1 | ±0.8 | the two theories; the fit's range |
| Grüneisen parameter, αBV/Cv | 0.60 | ±0.01 | supercell, mesh and strain; the two theories |
| Cp (J/(K mol of atoms)) | 23.91 | ±0.01 | supercell, mesh and strain; the expansion's bar |
| Vibrational entropy (J/(K mol of atoms)) | 42.67 | ±0.01 | supercell, mesh and strain |
| Static bulk modulus (GPa) | 11.7 | ±0.1 | supercell, mesh and strain |
| Bulk modulus, quasi-harmonic over volume (GPa) | 10.4 | ±0.1 | the fit's range |
| Cp (J/(g K)) | 0.229 | ±0.001 | supercell, mesh and strain; the expansion's bar |
| Debye temperature of the hot limit, from the mean square frequency (K) | 323 | not calculated | nothing |

The linear expansion of S8 at 300 K, to first order and in 10⁻⁶/K, is:

| Run | Along a | Along b | Along c | Least principal value | Middle | Greatest |
| --- | --- | --- | --- | --- | --- | --- |
| Main | 23.5 | 13.3 | 20.9 | 9.7 | 13.3 | 36.6 |
| Repeated with other settings | 23.4 | 13.3 | 21.1 | 9.7 | 13.3 | 36.7 |

No bar covers anharmonicity beyond the quasi-harmonic level or the functional's error. The potential has no spins, so magnetic order, its heat capacity and its coupling to the lattice are left out. No separate long-range electric term is added to the phonons, so the splitting of longitudinal from transverse optical modes is missing at Γ and rough near it. Values above room temperature assume that the phase survives.

## Thermal conductivity of the lattice of polymorph S8

The phonons here are calculated in the learned interatomic potential that was used for the structure search.

Phonons carry heat in two ways. Each mode travels as a particle until it is scattered, which gives κ = Σ c·v·v·τ/V from its heat capacity c, group velocity v and lifetime τ. Where branches lie closer together than their widths, heat also passes between them like a wave. That second part, the coherence, comes from the terms of the Green–Kubo formula that join two different branches at one wave vector, each weighted by a Lorentzian of their difference in frequency with the sum of their widths. It is negligible in simple crystals, but its share grows with temperature, and it can dominate in large or soft cells. Both need the modes' widths, and so the cubic part of the energy.

### Polymorph S8

The structure (40 atoms in the primitive cell) is at rest in the potential, and its harmonic constants come from a supercell of 1280 atoms.

#### How anharmonic it is

Six supercells were drawn at each temperature from the harmonic phonons' own distribution of displacements, with zero-point motion and without modes under 0.3 THz. The measure is the rms of the force that the harmonic constants miss, over the rms of the whole force. The test's supercell is smaller than the phonons', and has harmonic constants of its own. Perturbation theory is taken here to be rough where that passes 0.4.

| T (K) | All atoms | F | Cr | I | Lu |
| --- | --- | --- | --- | --- | --- |
| 100 | 0.170 | 0.190 | 0.133 | 0.154 | 0.197 |
| 300 | 0.257 | 0.284 | 0.238 | 0.244 | 0.269 |
| 600 | 0.323 | 0.356 | 0.279 | 0.303 | 0.362 |

#### Third-order force constants

Each atom of the primitive cell was moved by ±0.03 Å along each axis, together with each atom within 6.80 Å of it, in a supercell of 160 atoms. That took 57,600 supercells. From the force F on a third atom, Φ = −[F(+,+) − F(+,−) − F(−,+) + F(−,−)]/(4h²), where h is the step. The constants were kept for the 30,190 ordered sets of three atoms, the first in the primitive cell, that all lie within that range of one another. They should not depend on the order of the three, and averaging over the orders changed them by 0.44%. They should also sum to zero over any one atom, since moving the whole crystal costs nothing. The cut-off breaks that rule slightly, and restoring it changed them by 0.55%.

#### Widths

A mode decays into two others, or merges with one, at a rate given by the golden rule, and its width is that rate over 2π. The sum runs over a mesh of 112 wave vectors, of which 38 are distinct, with tetrahedra for the conservation of energy. Natural isotopes add a width that doesn't depend on temperature. Widths here are full widths in THz, and a lifetime is τ = 1/(2π × width). These are the optical modes at Γ. The rule fails for a mode that is wider than its frequency, and overstates the isotopes' width in a flat branch. No separate long-range electric term is added to the phonons, so the splitting of longitudinal from transverse optical modes is missing at Γ and rough near it.

| Mode | THz | Width at 100 K | 300 K | 600 K | From isotopes | Lifetime at 300 K (ps) |
| --- | --- | --- | --- | --- | --- | --- |
| 4 | 0.63 | 0.0030 | 0.0095 | 0.0192 | 0.0000 | 16.7 |
| 5 | 0.71 | 0.0038 | 0.0121 | 0.0243 | 0.0000 | 13.2 |
| 6 | 0.73 | 0.0046 | 0.0143 | 0.0287 | 0.0000 | 11.1 |
| 7 | 0.81 | 0.0043 | 0.0141 | 0.0284 | 0.0000 | 11.3 |
| 8 | 0.88 | 0.0035 | 0.0112 | 0.0225 | 0.0000 | 14.2 |
| 9 | 0.91 | 0.0040 | 0.0126 | 0.0254 | 0.0000 | 12.6 |
| 10 | 0.93 | 0.0044 | 0.0143 | 0.0289 | 0.0000 | 11.1 |
| 11 | 1.10 | 0.0078 | 0.0247 | 0.0497 | 0.0000 | 6.45 |
| 12 | 1.11 | 0.0044 | 0.0142 | 0.0286 | 0.0000 | 11.2 |
| 13 | 1.16 | 0.0042 | 0.0134 | 0.0271 | 0.0000 | 11.8 |
| 14 | 1.20 | 0.0107 | 0.0333 | 0.0668 | 0.0000 | 4.78 |
| 15 | 1.26 | 0.0052 | 0.0165 | 0.0331 | 0.0000 | 9.67 |
| 16 | 1.29 | 0.0064 | 0.0204 | 0.0410 | 0.0000 | 7.81 |
| 17 | 1.34 | 0.0046 | 0.0145 | 0.0292 | 0.0000 | 10.9 |
| 18 | 1.35 | 0.0065 | 0.0204 | 0.0410 | 0.0000 | 7.80 |
| 19 | 1.40 | 0.0069 | 0.0218 | 0.0438 | 0.0000 | 7.31 |
| 20 | 1.43 | 0.0070 | 0.0217 | 0.0435 | 0.0000 | 7.35 |
| 21 | 1.45 | 0.0059 | 0.0187 | 0.0377 | 0.0000 | 8.49 |
| 22 | 1.56 | 0.0098 | 0.0306 | 0.0616 | 0.0000 | 5.19 |
| 23 | 1.58 | 0.0065 | 0.0208 | 0.0419 | 0.0000 | 7.65 |
| 24 | 1.59 | 0.0091 | 0.0281 | 0.0564 | 0.0000 | 5.66 |
| 25 | 1.64 | 0.0076 | 0.0246 | 0.0499 | 0.0000 | 6.46 |
| 26 | 1.69 | 0.0085 | 0.0269 | 0.0541 | 0.0000 | 5.92 |
| 27 | 1.74 | 0.0085 | 0.0264 | 0.0529 | 0.0000 | 6.03 |
| 28 | 1.80 | 0.0107 | 0.0330 | 0.0662 | 0.0000 | 4.82 |
| 29 | 1.85 | 0.0060 | 0.0190 | 0.0382 | 0.0000 | 8.38 |
| 30 | 1.88 | 0.0094 | 0.0292 | 0.0587 | 0.0000 | 5.44 |
| 31 | 1.90 | 0.0087 | 0.0279 | 0.0564 | 0.0000 | 5.70 |
| 32 | 1.96 | 0.0098 | 0.0307 | 0.0617 | 0.0000 | 5.18 |
| 33 | 1.97 | 0.0064 | 0.0199 | 0.0400 | 0.0000 | 7.99 |
| 34 | 2.08 | 0.0100 | 0.0313 | 0.0630 | 0.0000 | 5.08 |
| 35 | 2.11 | 0.0089 | 0.0277 | 0.0556 | 0.0000 | 5.75 |
| 36 | 2.11 | 0.0093 | 0.0287 | 0.0577 | 0.0000 | 5.54 |
| 37 | 2.15 | 0.0131 | 0.0404 | 0.0811 | 0.0000 | 3.94 |
| 38 | 2.17 | 0.0160 | 0.0490 | 0.0983 | 0.0000 | 3.25 |
| 39 | 2.22 | 0.0090 | 0.0281 | 0.0564 | 0.0000 | 5.67 |
| 40 | 2.45 | 0.0138 | 0.0421 | 0.0844 | 0.0000 | 3.78 |
| 41 | 2.46 | 0.0107 | 0.0332 | 0.0665 | 0.0000 | 4.80 |
| 42 | 2.48 | 0.0127 | 0.0392 | 0.0788 | 0.0000 | 4.06 |
| 43 | 2.49 | 0.0116 | 0.0358 | 0.0719 | 0.0000 | 4.44 |
| 44 | 2.58 | 0.0108 | 0.0326 | 0.0652 | 0.0000 | 4.88 |
| 45 | 2.65 | 0.0134 | 0.0414 | 0.0830 | 0.0000 | 3.85 |
| 46 | 2.71 | 0.0102 | 0.0311 | 0.0623 | 0.0000 | 5.11 |
| 47 | 2.73 | 0.0128 | 0.0421 | 0.0852 | 0.0000 | 3.78 |
| 48 | 2.74 | 0.0158 | 0.0514 | 0.1036 | 0.0000 | 3.10 |
| 49 | 2.81 | 0.0140 | 0.0447 | 0.0900 | 0.0000 | 3.56 |
| 50 | 2.86 | 0.0091 | 0.0285 | 0.0574 | 0.0000 | 5.57 |
| 51 | 2.89 | 0.0137 | 0.0427 | 0.0859 | 0.0000 | 3.72 |
| 52 | 2.93 | 0.0080 | 0.0249 | 0.0500 | 0.0000 | 6.39 |
| 53 | 2.98 | 0.0095 | 0.0298 | 0.0598 | 0.0000 | 5.34 |
| 54 | 3.00 | 0.0145 | 0.0461 | 0.0930 | 0.0000 | 3.45 |
| 55 | 3.09 | 0.0107 | 0.0348 | 0.0704 | 0.0000 | 4.57 |
| 56 | 3.18 | 0.0137 | 0.0430 | 0.0864 | 0.0000 | 3.70 |
| 57 | 3.19 | 0.0163 | 0.0510 | 0.1026 | 0.0000 | 3.12 |
| 58 | 3.23 | 0.0094 | 0.0305 | 0.0616 | 0.0000 | 5.21 |
| 59 | 3.24 | 0.0107 | 0.0345 | 0.0696 | 0.0000 | 4.62 |
| 60 | 3.24 | 0.0129 | 0.0406 | 0.0817 | 0.0000 | 3.92 |
| 61 | 3.29 | 0.0237 | 0.0716 | 0.1435 | 0.0000 | 2.22 |
| 62 | 3.29 | 0.0115 | 0.0359 | 0.0723 | 0.0000 | 4.43 |
| 63 | 3.30 | 0.0121 | 0.0417 | 0.0857 | 0.0000 | 3.82 |
| 64 | 3.37 | 0.0110 | 0.0352 | 0.0710 | 0.0000 | 4.52 |
| 65 | 3.43 | 0.0123 | 0.0389 | 0.0783 | 0.0000 | 4.09 |
| 66 | 3.43 | 0.0093 | 0.0290 | 0.0584 | 0.0000 | 5.48 |
| 67 | 3.44 | 0.0109 | 0.0339 | 0.0681 | 0.0000 | 4.70 |
| 68 | 3.44 | 0.0106 | 0.0326 | 0.0655 | 0.0000 | 4.88 |
| 69 | 3.52 | 0.0146 | 0.0456 | 0.0917 | 0.0000 | 3.49 |
| 70 | 3.57 | 0.0197 | 0.0618 | 0.1243 | 0.0000 | 2.58 |
| 71 | 3.64 | 0.0213 | 0.0647 | 0.1297 | 0.0000 | 2.46 |
| 72 | 3.72 | 0.0196 | 0.0626 | 0.1262 | 0.0000 | 2.54 |
| 73 | 3.77 | 0.0117 | 0.0377 | 0.0761 | 0.0000 | 4.22 |
| 74 | 3.81 | 0.0129 | 0.0408 | 0.0822 | 0.0000 | 3.90 |
| 75 | 3.82 | 0.0123 | 0.0393 | 0.0792 | 0.0000 | 4.05 |
| 76 | 3.87 | 0.0141 | 0.0448 | 0.0902 | 0.0000 | 3.56 |
| 77 | 3.89 | 0.0176 | 0.0536 | 0.1075 | 0.0000 | 2.97 |
| 78 | 3.90 | 0.0174 | 0.0537 | 0.1078 | 0.0000 | 2.97 |
| 79 | 3.92 | 0.0151 | 0.0466 | 0.0936 | 0.0000 | 3.42 |
| 80 | 3.94 | 0.0233 | 0.0716 | 0.1438 | 0.0000 | 2.22 |
| 81 | 4.05 | 0.0190 | 0.0569 | 0.1139 | 0.0000 | 2.80 |
| 82 | 4.10 | 0.0183 | 0.0547 | 0.1095 | 0.0000 | 2.91 |
| 83 | 4.26 | 0.0212 | 0.0623 | 0.1246 | 0.0000 | 2.55 |
| 84 | 4.34 | 0.0207 | 0.0832 | 0.1731 | 0.0000 | 1.91 |
| 85 | 4.42 | 0.0322 | 0.1207 | 0.2493 | 0.0000 | 1.32 |
| 86 | 4.55 | 0.0182 | 0.0550 | 0.1105 | 0.0000 | 2.89 |
| 87 | 4.88 | 0.0170 | 0.0483 | 0.0962 | 0.0000 | 3.29 |
| 88 | 5.19 | 0.0145 | 0.0419 | 0.0837 | 0.0000 | 3.79 |
| 89 | 5.26 | 0.0681 | 0.3100 | 0.6521 | 0.0000 | 0.513 |
| 90 | 5.58 | 0.0188 | 0.0542 | 0.1082 | 0.0000 | 2.94 |
| 91 | 6.57 | 0.0304 | 0.0820 | 0.1622 | 0.0214 | 1.54 |
| 92 | 6.60 | 0.0241 | 0.0648 | 0.1282 | 0.0350 | 1.59 |
| 93 | 6.63 | 0.0259 | 0.0719 | 0.1427 | 0.0252 | 1.64 |
| 94 | 6.76 | 0.0316 | 0.0855 | 0.1693 | 0.0885 | 0.915 |
| 95 | 6.76 | 0.0226 | 0.0607 | 0.1200 | 0.0446 | 1.51 |
| 96 | 6.80 | 0.0219 | 0.0611 | 0.1215 | 0.0128 | 2.15 |
| 97 | 6.99 | 0.0186 | 0.0494 | 0.0974 | 0.0000 | 3.22 |
| 98 | 7.03 | 0.0165 | 0.0442 | 0.0874 | 0.0106 | 2.90 |
| 99 | 7.09 | 0.0169 | 0.0447 | 0.0882 | 0.0445 | 1.78 |
| 100 | 7.14 | 0.0285 | 0.0754 | 0.1488 | 0.0100 | 1.86 |
| 101 | 7.20 | 0.0133 | 0.0361 | 0.0714 | 0.0282 | 2.48 |
| 102 | 7.28 | 0.0180 | 0.0475 | 0.0937 | 0.0319 | 2.01 |
| 103 | 7.34 | 0.0143 | 0.0378 | 0.0745 | 0.0939 | 1.21 |
| 104 | 7.41 | 0.0108 | 0.0297 | 0.0589 | 0.0139 | 3.65 |
| 105 | 7.52 | 0.0123 | 0.0339 | 0.0673 | 0.0255 | 2.68 |
| 106 | 7.57 | 0.0074 | 0.0201 | 0.0398 | 0.0200 | 3.97 |
| 107 | 7.61 | 0.0081 | 0.0224 | 0.0444 | 0.0257 | 3.31 |
| 108 | 7.83 | 0.0138 | 0.0381 | 0.0755 | 0.0219 | 2.65 |
| 109 | 9.54 | 0.1404 | 0.3329 | 0.6487 | 0.0000 | 0.478 |
| 110 | 9.68 | 0.0913 | 0.2146 | 0.4176 | 0.0000 | 0.742 |
| 111 | 10.18 | 0.0358 | 0.1132 | 0.2290 | 0.0000 | 1.41 |
| 112 | 10.52 | 0.0364 | 0.0914 | 0.1795 | 0.0000 | 1.74 |
| 113 | 10.54 | 0.0137 | 0.0497 | 0.1021 | 0.0000 | 3.20 |
| 114 | 10.62 | 0.0160 | 0.0550 | 0.1127 | 0.0000 | 2.89 |
| 115 | 11.09 | 0.0983 | 0.2830 | 0.5647 | 0.0000 | 0.562 |
| 116 | 12.46 | 0.0401 | 0.1053 | 0.2072 | 0.0000 | 1.51 |
| 117 | 12.59 | 0.0241 | 0.0621 | 0.1217 | 0.0000 | 2.56 |
| 118 | 13.14 | 0.0181 | 0.0435 | 0.0844 | 0.0000 | 3.66 |
| 119 | 13.18 | 0.0284 | 0.0651 | 0.1254 | 0.0000 | 2.45 |
| 120 | 13.49 | 0.0325 | 0.0742 | 0.1428 | 0.0000 | 2.15 |

Over the whole mesh at 300 K, with the branches numbered by frequency and the means weighted by heat capacity:

| Branch | Mean THz | Heat capacity (kJ/(m³ K)) | Mean speed (km/s) | Mean width (THz) | Particle conductivity (mW/(m K)) |
| --- | --- | --- | --- | --- | --- |
| 1 | 0.40 | 10.1 | 0.784 | 0.0078 | 76.9 |
| 2 | 0.49 | 10.1 | 0.723 | 0.0076 | 94.5 |
| 3 | 0.60 | 10.1 | 0.863 | 0.0097 | 94.1 |
| 4 | 0.67 | 10.2 | 0.571 | 0.0105 | 29.3 |
| 5 | 0.73 | 10.2 | 0.554 | 0.0116 | 23.2 |
| 6 | 0.79 | 10.2 | 0.425 | 0.0133 | 11.8 |
| 7 | 0.84 | 10.2 | 0.319 | 0.0145 | 5.9 |
| 8 | 0.89 | 10.2 | 0.345 | 0.0155 | 5.6 |
| 9 | 0.93 | 10.2 | 0.319 | 0.0155 | 4.6 |
| 10 | 0.98 | 10.2 | 0.393 | 0.0165 | 6.2 |
| 11 | 1.06 | 10.2 | 0.376 | 0.0181 | 6.5 |
| 12 | 1.11 | 10.2 | 0.323 | 0.0182 | 4.3 |
| 13 | 1.16 | 10.2 | 0.504 | 0.0194 | 9.9 |
| 14 | 1.21 | 10.2 | 0.420 | 0.0198 | 8.9 |
| 15 | 1.27 | 10.2 | 0.315 | 0.0213 | 3.6 |
| 16 | 1.31 | 10.2 | 0.252 | 0.0219 | 2.1 |
| 17 | 1.35 | 10.2 | 0.171 | 0.0223 | 0.9 |
| 18 | 1.39 | 10.2 | 0.297 | 0.0211 | 3.3 |
| 19 | 1.45 | 10.2 | 0.179 | 0.0235 | 1.0 |
| 20 | 1.47 | 10.2 | 0.213 | 0.0227 | 1.5 |
| 21 | 1.51 | 10.2 | 0.196 | 0.0207 | 1.6 |
| 22 | 1.55 | 10.2 | 0.183 | 0.0242 | 1.1 |
| 23 | 1.58 | 10.1 | 0.161 | 0.0272 | 0.6 |
| 24 | 1.62 | 10.1 | 0.170 | 0.0284 | 0.8 |
| 25 | 1.66 | 10.1 | 0.151 | 0.0282 | 0.7 |
| 26 | 1.70 | 10.1 | 0.151 | 0.0321 | 0.5 |
| 27 | 1.74 | 10.1 | 0.148 | 0.0287 | 0.5 |
| 28 | 1.78 | 10.1 | 0.137 | 0.0277 | 0.5 |
| 29 | 1.82 | 10.1 | 0.114 | 0.0234 | 0.4 |
| 30 | 1.85 | 10.1 | 0.116 | 0.0250 | 0.4 |
| 31 | 1.89 | 10.1 | 0.174 | 0.0251 | 0.9 |
| 32 | 1.95 | 10.1 | 0.209 | 0.0279 | 1.1 |
| 33 | 2.00 | 10.1 | 0.246 | 0.0275 | 1.6 |
| 34 | 2.07 | 10.1 | 0.151 | 0.0284 | 0.7 |
| 35 | 2.09 | 10.1 | 0.110 | 0.0279 | 0.3 |
| 36 | 2.12 | 10.1 | 0.105 | 0.0287 | 0.3 |
| 37 | 2.14 | 10.1 | 0.111 | 0.0321 | 0.3 |
| 38 | 2.17 | 10.1 | 0.132 | 0.0351 | 0.4 |
| 39 | 2.27 | 10.1 | 0.391 | 0.0299 | 3.6 |
| 40 | 2.37 | 10.1 | 0.210 | 0.0336 | 1.0 |
| 41 | 2.43 | 10.1 | 0.177 | 0.0338 | 0.6 |
| 42 | 2.47 | 10.1 | 0.185 | 0.0363 | 0.6 |
| 43 | 2.52 | 10.1 | 0.237 | 0.0341 | 1.3 |
| 44 | 2.57 | 10.1 | 0.175 | 0.0345 | 0.6 |
| 45 | 2.62 | 10.1 | 0.195 | 0.0314 | 0.8 |
| 46 | 2.66 | 10.0 | 0.233 | 0.0329 | 1.1 |
| 47 | 2.71 | 10.0 | 0.210 | 0.0362 | 1.0 |
| 48 | 2.75 | 10.0 | 0.159 | 0.0374 | 0.5 |
| 49 | 2.80 | 10.0 | 0.118 | 0.0508 | 0.3 |
| 50 | 2.83 | 10.0 | 0.191 | 0.0465 | 0.7 |
| 51 | 2.87 | 10.0 | 0.145 | 0.0405 | 0.4 |
| 52 | 2.93 | 10.0 | 0.128 | 0.0334 | 0.3 |
| 53 | 2.96 | 10.0 | 0.108 | 0.0339 | 0.2 |
| 54 | 3.06 | 10.0 | 0.166 | 0.0465 | 0.5 |
| 55 | 3.11 | 10.0 | 0.081 | 0.0376 | 0.1 |
| 56 | 3.16 | 10.0 | 0.068 | 0.0396 | 0.1 |
| 57 | 3.19 | 10.0 | 0.092 | 0.0445 | 0.1 |
| 58 | 3.22 | 10.0 | 0.104 | 0.0445 | 0.2 |
| 59 | 3.25 | 10.0 | 0.118 | 0.0387 | 0.3 |
| 60 | 3.27 | 10.0 | 0.088 | 0.0394 | 0.1 |
| 61 | 3.30 | 10.0 | 0.081 | 0.0576 | 0.1 |
| 62 | 3.32 | 10.0 | 0.108 | 0.0443 | 0.2 |
| 63 | 3.34 | 10.0 | 0.129 | 0.0406 | 0.3 |
| 64 | 3.38 | 10.0 | 0.092 | 0.0413 | 0.1 |
| 65 | 3.40 | 10.0 | 0.105 | 0.0423 | 0.2 |
| 66 | 3.42 | 10.0 | 0.111 | 0.0425 | 0.2 |
| 67 | 3.44 | 9.9 | 0.116 | 0.0390 | 0.3 |
| 68 | 3.46 | 9.9 | 0.119 | 0.0417 | 0.2 |
| 69 | 3.49 | 9.9 | 0.144 | 0.0487 | 0.3 |
| 70 | 3.53 | 9.9 | 0.123 | 0.0562 | 0.2 |
| 71 | 3.67 | 9.9 | 0.157 | 0.0514 | 0.4 |
| 72 | 3.73 | 9.9 | 0.063 | 0.0553 | 0.1 |
| 73 | 3.76 | 9.9 | 0.068 | 0.0402 | 0.1 |
| 74 | 3.78 | 9.9 | 0.088 | 0.0389 | 0.1 |
| 75 | 3.80 | 9.9 | 0.080 | 0.0401 | 0.1 |
| 76 | 3.85 | 9.9 | 0.063 | 0.0479 | 0.1 |
| 77 | 3.87 | 9.9 | 0.056 | 0.0512 | 0.0 |
| 78 | 3.91 | 9.9 | 0.083 | 0.0562 | 0.1 |
| 79 | 3.93 | 9.9 | 0.053 | 0.0627 | 0.0 |
| 80 | 3.98 | 9.9 | 0.220 | 0.0573 | 0.8 |
| 81 | 4.04 | 9.9 | 0.076 | 0.0537 | 0.1 |
| 82 | 4.12 | 9.8 | 0.117 | 0.0534 | 0.2 |
| 83 | 4.25 | 9.8 | 0.117 | 0.0605 | 0.2 |
| 84 | 4.33 | 9.8 | 0.085 | 0.0641 | 0.1 |
| 85 | 4.40 | 9.8 | 0.093 | 0.1131 | 0.1 |
| 86 | 4.50 | 9.8 | 0.327 | 0.0753 | 1.4 |
| 87 | 4.95 | 9.7 | 0.284 | 0.0550 | 1.3 |
| 88 | 5.15 | 9.6 | 0.212 | 0.1366 | 0.2 |
| 89 | 5.35 | 9.6 | 0.391 | 0.1423 | 1.0 |
| 90 | 5.59 | 9.5 | 0.403 | 0.0744 | 1.4 |
| 91 | 6.59 | 9.3 | 0.091 | 0.1120 | 0.1 |
| 92 | 6.62 | 9.3 | 0.185 | 0.1055 | 0.2 |
| 93 | 6.66 | 9.3 | 0.140 | 0.0999 | 0.1 |
| 94 | 6.75 | 9.3 | 0.035 | 0.1351 | 0.0 |
| 95 | 6.78 | 9.3 | 0.097 | 0.1260 | 0.1 |
| 96 | 6.82 | 9.2 | 0.115 | 0.0880 | 0.1 |
| 97 | 6.95 | 9.2 | 0.103 | 0.0936 | 0.1 |
| 98 | 7.06 | 9.2 | 0.154 | 0.0662 | 0.3 |
| 99 | 7.10 | 9.2 | 0.119 | 0.0768 | 0.2 |
| 100 | 7.14 | 9.2 | 0.181 | 0.0761 | 0.3 |
| 101 | 7.19 | 9.1 | 0.159 | 0.0709 | 0.2 |
| 102 | 7.26 | 9.1 | 0.132 | 0.0738 | 0.1 |
| 103 | 7.31 | 9.1 | 0.133 | 0.0756 | 0.2 |
| 104 | 7.38 | 9.1 | 0.133 | 0.0722 | 0.2 |
| 105 | 7.49 | 9.1 | 0.149 | 0.0545 | 0.3 |
| 106 | 7.55 | 9.0 | 0.123 | 0.0473 | 0.2 |
| 107 | 7.60 | 9.0 | 0.125 | 0.0499 | 0.2 |
| 108 | 7.80 | 9.0 | 0.179 | 0.0499 | 0.5 |
| 109 | 9.56 | 8.4 | 0.085 | 0.2945 | 0.0 |
| 110 | 9.73 | 8.4 | 0.139 | 0.3368 | 0.0 |
| 111 | 10.25 | 8.2 | 0.249 | 0.1146 | 0.4 |
| 112 | 10.50 | 8.1 | 0.172 | 0.0762 | 0.3 |
| 113 | 10.55 | 8.1 | 0.030 | 0.0440 | 0.0 |
| 114 | 10.62 | 8.1 | 0.051 | 0.0494 | 0.0 |
| 115 | 11.32 | 7.8 | 0.880 | 0.1957 | 3.0 |
| 116 | 12.15 | 7.5 | 1.018 | 0.1427 | 5.5 |
| 117 | 12.74 | 7.3 | 0.369 | 0.0682 | 1.1 |
| 118 | 13.15 | 7.1 | 0.019 | 0.0401 | 0.0 |
| 119 | 13.19 | 7.1 | 0.026 | 0.0682 | 0.0 |
| 120 | 13.53 | 7.0 | 0.132 | 0.0984 | 0.1 |

The heat capacity comes to 1.16 MJ/(m³ K), and the last column to 0.445 W/(m K). The mean mode moves at 0.20 km/s and has a width of 0.052 THz, against a mean spacing between branches of 13.57/120 = 0.11 THz. Weighted by the particle conductivity, the median speed is 1.07 km/s, the median lifetime 20 ps and the median mean free path 25 nm.

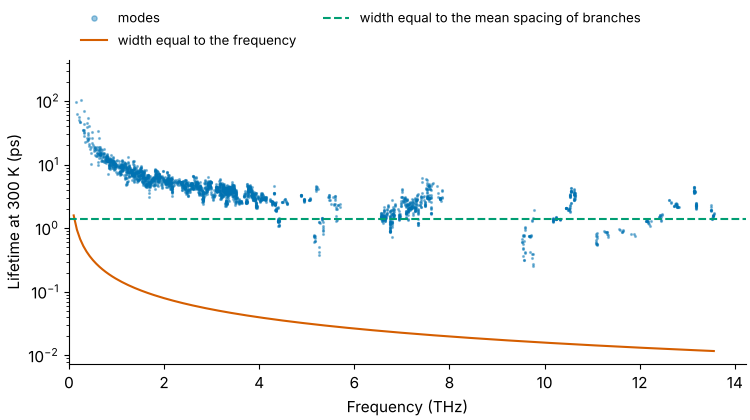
The lifetimes at 300 K of 2,500 modes of S8, picked at random from the mesh's distinct wave vectors. Modes below the dashed line overlap their neighbours, as do some above it where branches crowd. Below the solid line a mode would hardly oscillate, and none of those drawn lies there.

#### The conductivity

Conductivities are in W/(m K). x, y and z are the Cartesian axes in which the conventional cell's unit vectors are a = (−1.000, 0.000, 0.000), b = (0.000, 1.000, 0.000), c = (0.070, 0.000, −0.998).

| T (K) | xx | yy | zz | yz | xz | xy | Mean as particles | Mean between branches | Mean in total | Width ÷ frequency, capped at 100%, mean by heat capacity |
| --- | --- | --- | --- | --- | --- | --- | --- | --- | --- | --- |
| 50 | 2.974 | 3.877 | 1.998 | 0.000 | −1.137 | 0.000 | 2.924 | 0.025 | 2.949 | 0.2% |
| 100 | 1.382 | 1.889 | 0.935 | 0.000 | −0.526 | 0.000 | 1.349 | 0.053 | 1.402 | 0.5% |
| 150 | 0.926 | 1.329 | 0.625 | 0.000 | −0.352 | 0.000 | 0.888 | 0.072 | 0.960 | 0.7% |
| 200 | 0.712 | 1.062 | 0.477 | 0.000 | −0.270 | 0.000 | 0.666 | 0.084 | 0.750 | 0.9% |
| 300 | 0.507 | 0.798 | 0.334 | 0.000 | −0.192 | 0.000 | 0.445 | 0.102 | 0.546 | 1.4% |
| 400 | 0.410 | 0.667 | 0.265 | 0.000 | −0.155 | 0.000 | 0.334 | 0.113 | 0.447 | 1.8% |
| 500 | 0.354 | 0.588 | 0.225 | 0.000 | −0.133 | 0.000 | 0.268 | 0.121 | 0.389 | 2.3% |
| 600 | 0.318 | 0.535 | 0.199 | 0.000 | −0.119 | 0.000 | 0.223 | 0.127 | 0.351 | 2.7% |
| 750 | 0.283 | 0.482 | 0.175 | 0.000 | −0.105 | 0.000 | 0.179 | 0.135 | 0.313 | 3.4% |
| 900 | 0.262 | 0.446 | 0.160 | 0.000 | −0.096 | 0.000 | 0.149 | 0.140 | 0.289 | 4.1% |

At 300 K the principal values are 0.209, 0.631 and 0.798, and the terms between branches give 19% of the mean. From 300 to 600 K the mean goes as T to the power −0.64, where particles with a classical heat capacity would give −1. The value at 50 K hangs on few modes, and is the least sure.

With the heat capacity C, the mean conductivity gives the diffusivity κ/C, which sets how fast a change of temperature spreads, and the effusivity √(κC), which sets how much heat a surface takes up.

| T (K) | κ (W/(m K)) | C (MJ/(m³ K)) | Diffusivity (mm²/s) | Effusivity (W √s/(m² K)) |
| --- | --- | --- | --- | --- |
| 100 | 1.40 | 0.884 | 1.59 | 1110 |
| 300 | 0.546 | 1.16 | 0.471 | 800 |
| 600 | 0.351 | 1.21 | 0.291 | 650 |

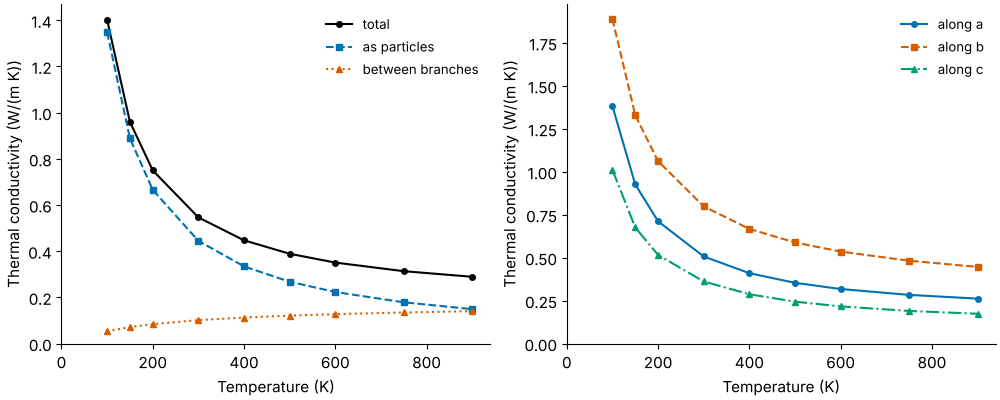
The lattice's thermal conductivity of S8, from the first run (on a mesh, with Lorentzian lines), as the mean over directions with its two parts (left), and in total along the conventional cell's axes (right).

#### Which phonons carry it

| Frequency (THz) | Particle conductivity at 300 K (mW/(m K)) |
| --- | --- |
| 0.00 to 0.68 | 291.0 |
| 0.68 to 1.36 | 96.7 |
| 1.36 to 2.04 | 16.8 |
| 2.04 to 2.71 | 12.4 |
| 2.71 to 3.39 | 5.1 |
| 3.39 to 4.07 | 3.2 |
| 4.07 to 4.75 | 1.9 |
| 4.75 to 5.43 | 2.2 |
| 5.43 to 6.11 | 1.6 |
| 6.11 to 6.78 | 0.5 |
| 6.78 to 7.46 | 1.7 |
| 7.46 to 8.14 | 1.2 |
| 8.14 to 8.82 | 0.0 |
| 8.82 to 9.50 | 0.0 |
| 9.50 to 10.18 | 0.1 |
| 10.18 to 10.86 | 0.8 |
| 10.86 to 11.53 | 3.0 |
| 11.53 to 12.21 | 5.0 |
| 12.21 to 12.89 | 1.6 |
| 12.89 to 13.57 | 0.1 |

| Mean free path up to (nm) | Share of the particle conductivity |
| --- | --- |
| 0.48 | 0.9% |
| 0.96 | 3.3% |
| 1.9 | 8.8% |
| 3.9 | 15.7% |
| 7.7 | 25.8% |
| 15 | 39.7% |
| 31 | 57.0% |
| 62 | 73.0% |
| 124 | 92.0% |

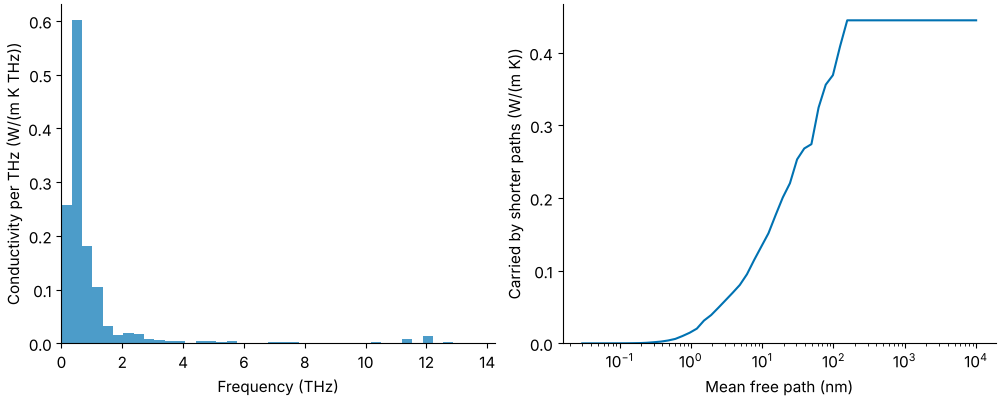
Which phonons of S8 carry the particle part of the conductivity at 300 K, by frequency (left) and accumulated over mean free path (right). Half of it comes from under 0.6 THz, and half from paths shorter than 25 nm.

Walls a distance L apart add a rate of about v/L to each mode. This is the mean conductivity with them, taking the terms between branches as unchanged, beside that of an isotopically pure crystal.

| T (K) | Large crystal | L = 10 nm | L = 30 nm | L = 100 nm | L = 1,000 nm | No isotopes |
| --- | --- | --- | --- | --- | --- | --- |
| 100 | 1.40 | 0.309 | 0.511 | 0.792 | 1.25 | 1.41 |
| 300 | 0.546 | 0.266 | 0.349 | 0.438 | 0.529 | 0.548 |
| 600 | 0.351 | 0.237 | 0.279 | 0.317 | 0.346 | 0.351 |

#### Convergence

At 300 K, as means over directions in W/(m K):

| Run | Wave vectors | Range of the constants (Å) | As particles | Between branches | Total |
| --- | --- | --- | --- | --- | --- |
| Main | 112 | 6.80 | 0.445 | 0.102 | 0.546 |
| Coarser mesh | 40 | 6.80 | 0.402 | 0.098 | 0.499 |
| Coarser mesh and shorter range | 40 | 5.56 | 0.407 | 0.099 | 0.506 |

The runs' differences give an error bar on the mean at 300 K. Where the finer mesh gives more, what a mesh misses is taken to go as its spacing.

| Source | Arithmetic | Change (W/(m K)) |
| --- | --- | --- |
| Mesh, carried on to an endless one | (0.546 − 0.499)/(∛(112/40) − 1) | 0.115 |
| Range of the constants | 0.506 − 0.499 | 0.007 |

The root of the sum of their squares is 0.115 W/(m K).

A finite mesh misses the longest sound waves, and relaxation times treat collisions that keep the crystal momentum as if they resisted the flow. Both tend to make the value too low, and leaving out four-phonon scattering and defects makes it too high.

### The polymorph's values

At 300 K the mean is 0.55 ± 0.12 W/(m K). That bar is the mean's alone, and covers the mesh and the range of the third-order constants, but those constants weren't tested against DFT for S8. It doesn't cover the harmonic supercell's size, four-phonon scattering, the shift of frequencies with temperature or defects, which may matter more.

At 300 K S8 conducts 0.507, 0.798 and 0.361 W/(m K) along its conventional axes a, b and c. Half of its particle part comes from mean free paths under 25 nm, and grains of 30 nm would bring the mean down to 0.349 W/(m K).

The potential has no spins, so magnetic order, its heat capacity and its coupling to the lattice are left out. No separate long-range electric term is added to the phonons, so the splitting of longitudinal from transverse optical modes is missing at Γ and rough near it. The values are for a perfect crystal, and assume that the phase survives at each temperature.



## Inelastic neutron scattering of polymorph S8

The phonons here are calculated in the learned interatomic potential that was used for the structure search.

A neutron that creates a phonon loses that phonon's energy, so the scattering at each momentum transfer Q maps the spectrum. For one mode of angular frequency ω and eigenvector e, the strength is |Σ b·exp(−Q·U·Q/2)·(Q·e)/√m|²·(n + 1)·ħ/(2ω). Σ runs over the primitive cell's N atoms, b is the natural element's coherent scattering length in pymatgen's table, U the atom's mean square displacement, m its mass and n the mode's occupation. The dynamical matrix is taken at Q with the atoms' positions in its phases, so e already holds the phase factor through which the atoms interfere. S(Q, E) is the sum of the strengths in an energy bin, averaged over the directions of Q, and divided by N and by the bin's width. Modes under 0.1 THz are left out.

### Polymorph S8

The phonons are the learned potential's, from a supercell of 1280 atoms. In each of 40 shells of Q, 0.25 1/Å thick, 100 vectors were drawn at random. The table gives S(Q, E) in thousandths of fm² per meV and atom, averaged over ranges of Q in 1/Å. Empty rows are skipped. Below the optical modes the scattering comes from few of the vectors, and is the least sure. Warming fills the low modes, but its thermal factor also weakens every one-phonon line, so the warm spectrum can lie under the cold one at high energies.

| Energy (meV) | 20 K, Q 0 to 2 | 20 K, Q 2 to 4 | 20 K, Q 4 to 6 | 20 K, Q 6 to 8 | 20 K, Q 8 to 10 | 300 K, Q 2 to 10 |
| --- | --- | --- | --- | --- | --- | --- |
| 0.0 to 1.5 | 3.6 | 20.9 | 78.5 | 130.0 | 229.4 | 430.0 |
| 1.5 to 2.9 | 6.1 | 69.3 | 164.1 | 304.2 | 460.4 | 750.8 |
| 2.9 to 4.4 | 5.7 | 69.5 | 154.3 | 290.2 | 440.7 | 543.1 |
| 4.4 to 5.8 | 4.7 | 45.1 | 107.1 | 198.7 | 298.7 | 278.4 |
| 5.8 to 7.3 | 4.7 | 39.6 | 96.1 | 178.7 | 270.3 | 214.8 |
| 7.3 to 8.8 | 3.1 | 29.4 | 72.6 | 131.8 | 194.7 | 140.2 |
| 8.8 to 10.2 | 2.0 | 18.9 | 47.7 | 88.5 | 130.2 | 83.1 |
| 10.2 to 11.7 | 2.2 | 21.3 | 55.7 | 103.9 | 147.8 | 83.4 |
| 11.7 to 13.1 | 2.4 | 19.4 | 50.0 | 88.7 | 131.4 | 65.8 |
| 13.1 to 14.6 | 4.9 | 35.6 | 91.7 | 163.1 | 240.5 | 111.4 |
| 14.6 to 16.0 | 2.3 | 14.1 | 37.7 | 68.3 | 100.9 | 43.8 |
| 16.0 to 17.5 | 2.1 | 10.8 | 29.2 | 52.0 | 75.4 | 30.5 |
| 17.5 to 19.0 | 2.9 | 18.7 | 45.7 | 80.3 | 103.2 | 37.9 |
| 19.0 to 20.4 | 0.2 | 1.4 | 3.1 | 6.2 | 8.0 | 3.1 |
| 20.4 to 21.9 | 0.9 | 7.0 | 16.3 | 29.3 | 40.5 | 13.3 |
| 21.9 to 23.3 | 1.2 | 9.1 | 20.3 | 36.8 | 46.0 | 14.1 |
| 23.3 to 24.8 | 0.2 | 1.3 | 3.1 | 4.8 | 5.6 | 1.9 |
| 26.3 to 27.7 | 0.7 | 3.0 | 8.1 | 14.8 | 23.1 | 8.6 |
| 27.7 to 29.2 | 1.0 | 4.4 | 11.4 | 20.8 | 34.2 | 12.0 |
| 29.2 to 30.6 | 1.2 | 5.7 | 15.2 | 27.2 | 43.7 | 15.6 |
| 30.6 to 32.1 | 0.5 | 2.7 | 7.5 | 13.7 | 20.7 | 7.3 |
| 32.1 to 33.6 | 0.1 | 0.8 | 1.9 | 3.3 | 5.1 | 1.8 |
| 39.4 to 40.8 | 1.2 | 8.3 | 20.0 | 35.5 | 49.6 | 11.2 |
| 40.8 to 42.3 | 0.1 | 1.7 | 4.3 | 7.1 | 11.0 | 2.5 |
| 42.3 to 43.8 | 1.1 | 10.3 | 25.1 | 41.1 | 60.7 | 14.9 |
| 43.8 to 45.2 | 0.5 | 4.0 | 10.3 | 16.8 | 24.8 | 6.2 |
| 45.2 to 46.7 | 0.3 | 1.6 | 5.3 | 8.3 | 9.9 | 2.9 |
| 46.7 to 48.1 | 0.3 | 1.6 | 4.2 | 6.7 | 10.4 | 2.6 |
| 48.1 to 49.6 | 0.2 | 0.9 | 2.6 | 4.6 | 6.1 | 1.5 |
| 49.6 to 51.1 | 0.3 | 1.6 | 3.6 | 6.3 | 8.5 | 2.2 |
| 51.1 to 52.5 | 0.3 | 1.3 | 4.2 | 6.4 | 9.1 | 2.2 |
| 52.5 to 54.0 | 0.6 | 2.4 | 6.3 | 11.8 | 14.4 | 3.7 |
| 54.0 to 55.4 | 1.5 | 5.3 | 15.7 | 26.8 | 41.5 | 8.4 |
| 55.4 to 56.9 | 0.6 | 3.1 | 8.3 | 13.6 | 19.1 | 4.6 |

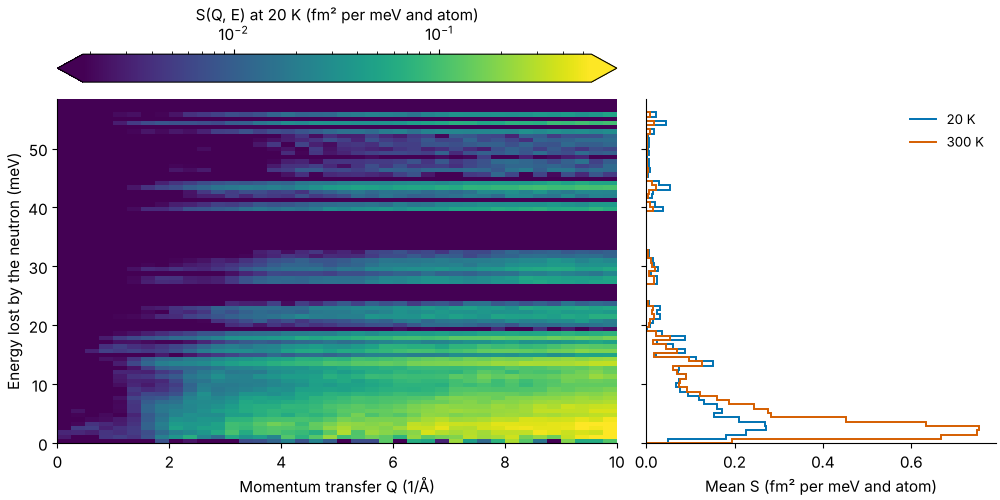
The coherent one-phonon scattering by a powder of S8 at 20 K (left, on a logarithmic scale), and its mean over Q from 2 to 10 1/Å at two temperatures (right). The speckle comes from sampling 100 vectors in each shell of Q.

These are the peaks of the mean spectrum at 20 K. A peak is a bin, 0.73 meV wide, that stands over three combined standard errors above the dip between it and any higher one. The search starts after the first bin that lies wholly above 0.1 THz, and at most the ten highest are listed.

| Energy (meV) | THz | S (fm² per meV and atom) | Standard error of S over ten batches of directions |
| --- | --- | --- | --- |
| 2.6 | 0.62 | 0.2721 | ±0.0071 |
| 5.5 | 1.32 | 0.1718 | ±0.0026 |
| 11.3 | 2.73 | 0.0909 | ±0.0020 |
| 13.5 | 3.26 | 0.1522 | ±0.0023 |
| 15.7 | 3.79 | 0.0880 | ±0.0010 |
| 17.9 | 4.32 | 0.0880 | ±0.0009 |
| 21.5 | 5.20 | 0.0319 | ±0.0007 |
| 39.8 | 9.61 | 0.0372 | ±0.0011 |
| 43.4 | 10.49 | 0.0534 | ±0.0006 |
| 54.3 | 13.14 | 0.0447 | ±0.0009 |

### Limits

The bars cover the sampling alone. Incoherent scattering, absorption, scattering by several phonons and the modes' widths are left out, as is which Q and E an instrument can reach. No separate long-range electric term is added to the phonons, so the splitting of longitudinal from transverse optical modes is missing at Γ and rough near it. The potential has no spins, and magnetic scattering is left out.

## Local structure and the atoms' vibrations of polymorph S8

The phonons here are calculated in the learned interatomic potential that was used for the structure search.

Total scattering and X-ray absorption fine structure see distances between atoms, blurred by vibration. Neighbours tend to move together, so the blur is less than their separate motions would give. For two atoms joined by the unit vector d, the mean square relative displacement is σ² = d·U₁·d + d·U₂·d − 2⟨(d·u₁)(d·u₂)⟩, where U is an atom's own mean square displacement and the last term is summed over all the phonons with their phases.

### Polymorph S8

The phonons are the learned potential's, from a supercell of 1280 atoms and a mesh of 10×8×6 wave vectors. Distances are those of its static structure, with no thermal expansion.

#### Near contacts

Each row is a set of contacts that symmetry makes equal, in the first shell of its two elements. Two elements are listed if their shortest distance is within 1.25 times the larger of their nearest-neighbour distances. A shell ends at the widest gap in their distances that begins within 1.35 times the shortest. σ² is in Å². The last column is the share of the two atoms' separate motion at 300 K that their moving together removes.

| Pair | Length (Å) | In the primitive cell | σ² at 20 K | σ² at 100 K | σ² at 200 K | σ² at 300 K | σ² at 450 K | σ² at 600 K | Correlation |
| --- | --- | --- | --- | --- | --- | --- | --- | --- | --- |
| F–F | 2.488 | 2 | 0.0043 | 0.0045 | 0.0052 | 0.0064 | 0.0085 | 0.0108 | 87% |
| I–F | 3.258 | 1 | 0.0042 | 0.0050 | 0.0073 | 0.0100 | 0.0144 | 0.0188 | 83% |
| I–F | 3.269 | 1 | 0.0041 | 0.0049 | 0.0071 | 0.0098 | 0.0140 | 0.0184 | 85% |
| Lu–F | 2.125 | 2 | 0.0026 | 0.0027 | 0.0031 | 0.0038 | 0.0051 | 0.0065 | 91% |
| Lu–F | 2.131 | 2 | 0.0026 | 0.0027 | 0.0032 | 0.0039 | 0.0053 | 0.0067 | 90% |
| Lu–F | 2.134 | 2 | 0.0025 | 0.0026 | 0.0030 | 0.0037 | 0.0050 | 0.0064 | 91% |
| Lu–F | 2.139 | 2 | 0.0026 | 0.0027 | 0.0032 | 0.0039 | 0.0053 | 0.0067 | 91% |
| Lu–F | 2.141 | 2 | 0.0027 | 0.0028 | 0.0032 | 0.0040 | 0.0054 | 0.0069 | 91% |
| Lu–F | 2.143 | 2 | 0.0027 | 0.0028 | 0.0033 | 0.0041 | 0.0055 | 0.0071 | 90% |
| Cr–I | 2.698 | 2 | 0.0022 | 0.0026 | 0.0038 | 0.0052 | 0.0075 | 0.0099 | 85% |
| Cr–I | 2.701 | 2 | 0.0022 | 0.0026 | 0.0039 | 0.0054 | 0.0078 | 0.0103 | 85% |
| Cr–I | 2.703 | 2 | 0.0022 | 0.0026 | 0.0038 | 0.0053 | 0.0077 | 0.0101 | 84% |
| Cr–I | 2.704 | 2 | 0.0022 | 0.0026 | 0.0039 | 0.0054 | 0.0078 | 0.0103 | 84% |
| Cr–I | 2.714 | 2 | 0.0023 | 0.0027 | 0.0040 | 0.0056 | 0.0081 | 0.0107 | 83% |
| Cr–I | 2.715 | 2 | 0.0023 | 0.0027 | 0.0040 | 0.0056 | 0.0081 | 0.0107 | 83% |
| Cr–I | 2.716 | 2 | 0.0023 | 0.0027 | 0.0041 | 0.0057 | 0.0083 | 0.0109 | 83% |
| Cr–I | 2.717 | 2 | 0.0023 | 0.0027 | 0.0041 | 0.0057 | 0.0082 | 0.0108 | 83% |
| Cr–I | 2.717 | 2 | 0.0023 | 0.0027 | 0.0041 | 0.0057 | 0.0082 | 0.0109 | 82% |
| Cr–I | 2.718 | 2 | 0.0023 | 0.0027 | 0.0041 | 0.0057 | 0.0083 | 0.0109 | 83% |
| Cr–I | 2.720 | 2 | 0.0023 | 0.0027 | 0.0041 | 0.0057 | 0.0083 | 0.0109 | 83% |
| Cr–I | 2.720 | 2 | 0.0023 | 0.0027 | 0.0041 | 0.0057 | 0.0083 | 0.0109 | 84% |
| Cr–I | 2.721 | 2 | 0.0023 | 0.0028 | 0.0042 | 0.0058 | 0.0084 | 0.0111 | 84% |
| Cr–I | 2.721 | 2 | 0.0023 | 0.0028 | 0.0041 | 0.0058 | 0.0084 | 0.0110 | 83% |
| Cr–I | 2.722 | 2 | 0.0023 | 0.0028 | 0.0042 | 0.0058 | 0.0084 | 0.0111 | 82% |
| Cr–I | 2.725 | 2 | 0.0023 | 0.0027 | 0.0041 | 0.0057 | 0.0083 | 0.0109 | 82% |
| Cr–I | 2.750 | 2 | 0.0024 | 0.0030 | 0.0046 | 0.0065 | 0.0094 | 0.0124 | 81% |
| Cr–I | 2.750 | 2 | 0.0024 | 0.0030 | 0.0046 | 0.0064 | 0.0093 | 0.0123 | 82% |
| Lu–I | 2.953 | 2 | 0.0017 | 0.0024 | 0.0041 | 0.0059 | 0.0087 | 0.0115 | 87% |
| Lu–I | 2.969 | 2 | 0.0018 | 0.0026 | 0.0044 | 0.0063 | 0.0093 | 0.0124 | 87% |
| Lu–I | 2.971 | 2 | 0.0018 | 0.0025 | 0.0043 | 0.0062 | 0.0091 | 0.0121 | 86% |
| Lu–I | 2.974 | 2 | 0.0018 | 0.0026 | 0.0044 | 0.0064 | 0.0094 | 0.0124 | 87% |
| Lu–I | 2.978 | 2 | 0.0018 | 0.0026 | 0.0043 | 0.0063 | 0.0093 | 0.0123 | 84% |
| Lu–I | 2.990 | 2 | 0.0019 | 0.0028 | 0.0049 | 0.0071 | 0.0105 | 0.0140 | 86% |

Where a shell is narrow, a measurement sees its thermal σ² and the static variance of its lengths added together. By kind, and split at any gap of over 0.2 Å, these are:

| Pair | Contacts in the primitive cell | Mean length (Å) | Static variance (Å²) | Thermal σ² at 20 K (Å²) | At 300 K | Range of lengths (Å) | Range of σ² at 300 K |
| --- | --- | --- | --- | --- | --- | --- | --- |
| F–F | 2 | 2.488 | 0.0000 | 0.0043 | 0.0064 | 2.488 to 2.488 | 0.0064 to 0.0064 |
| I–F | 2 | 3.264 | 0.0000 | 0.0041 | 0.0099 | 3.258 to 3.269 | 0.0098 to 0.0100 |
| Lu–F | 12 | 2.135 | 0.0000 | 0.0026 | 0.0039 | 2.125 to 2.143 | 0.0037 to 0.0041 |
| Cr–I | 36 | 2.718 | 0.0002 | 0.0023 | 0.0057 | 2.698 to 2.750 | 0.0052 to 0.0065 |
| Lu–I | 12 | 2.973 | 0.0001 | 0.0018 | 0.0064 | 2.953 to 2.990 | 0.0059 to 0.0071 |

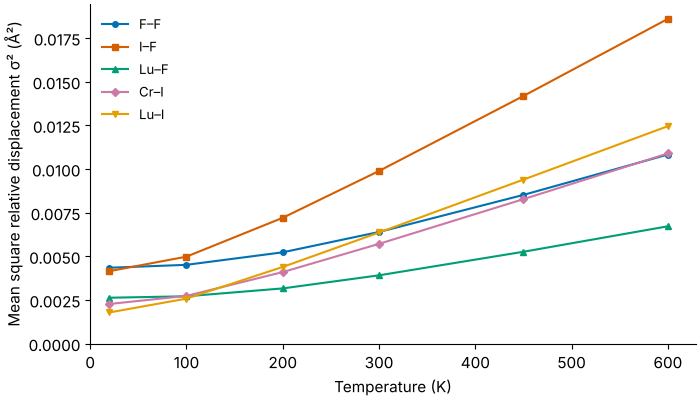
The mean σ² of each kind of near contact in S8. A stiff bond has a small value that rises slowly.

#### Pair distribution

Every pair within 13.5 Å adds a Gaussian of variance σ² at its distance. With ρᵢⱼ(r) the pairs of two elements per Å and per atom, each counted from both of its atoms, ρ the atoms per Å³ and w an element's weight, G(r) = Σ wᵢ·wⱼ·ρᵢⱼ(r)/(⟨w⟩²·r) − 4πr·ρ. Here ρ = 1/33.831. For X-rays w is taken as the atomic number, and for neutrons it is the natural element's scattering length in pymatgen's table. At 300 K, in 1/Å²:

| r (Å) | X-rays | neutrons |
| --- | --- | --- |
| 1.20 | −0.45 | −0.45 |
| 1.30 | −0.48 | −0.48 |
| 1.40 | −0.52 | −0.52 |
| 1.50 | −0.56 | −0.56 |
| 1.60 | −0.59 | −0.59 |
| 1.70 | −0.63 | −0.63 |
| 1.80 | −0.67 | −0.67 |
| 1.90 | −0.71 | −0.70 |
| 2.00 | −0.68 | −0.47 |
| 2.10 | −0.27 | 1.48 |
| 2.20 | −0.48 | 0.67 |
| 2.30 | −0.84 | −0.76 |
| 2.40 | −0.89 | −0.76 |
| 2.50 | −0.88 | −0.66 |
| 2.60 | −0.24 | −0.13 |
| 2.70 | 1.24 | 1.34 |
| 2.80 | 0.41 | 0.40 |
| 2.90 | 0.41 | 0.04 |
| 3.00 | 0.72 | 0.26 |
| 3.10 | −0.60 | −0.58 |
| 3.20 | −1.12 | −0.84 |
| 3.30 | −1.17 | −0.85 |
| 3.40 | −0.93 | −0.72 |
| 3.50 | −0.62 | −0.48 |
| 3.60 | −0.31 | −0.20 |
| 3.70 | 1.23 | 0.92 |
| 3.80 | 2.82 | 2.03 |
| 3.90 | 2.97 | 2.11 |
| 4.00 | 2.09 | 1.43 |
| 4.10 | 1.11 | 0.70 |
| 4.20 | 0.42 | 0.20 |
| 4.30 | −0.12 | −0.26 |
| 4.40 | −0.55 | −0.59 |
| 4.50 | −0.84 | −0.74 |
| 4.60 | −0.96 | −0.71 |
| 4.70 | −0.86 | −0.54 |
| 4.80 | −0.61 | −0.29 |
| 4.90 | −0.39 | −0.11 |
| 5.00 | −0.40 | −0.05 |
| 5.10 | −0.66 | −0.35 |
| 5.20 | −0.95 | −0.82 |
| 5.30 | −0.86 | −0.91 |
| 5.40 | −0.42 | −0.64 |
| 5.50 | −0.55 | −0.69 |
| 5.60 | −0.93 | −0.94 |
| 5.70 | −0.91 | −0.95 |
| 5.80 | −0.72 | −0.87 |
| 5.90 | −0.58 | −0.76 |
| 6.00 | −0.43 | −0.54 |
| 6.10 | −0.17 | −0.15 |
| 6.20 | 0.13 | 0.26 |
| 6.30 | 0.46 | 0.64 |
| 6.40 | 0.85 | 1.03 |
| 6.50 | 1.21 | 1.32 |
| 6.60 | 1.57 | 1.52 |
| 6.70 | 2.00 | 1.72 |
| 6.80 | 2.25 | 1.79 |
| 6.90 | 1.97 | 1.49 |
| 7.00 | 1.22 | 0.89 |
| 7.10 | 0.35 | 0.22 |
| 7.20 | −0.43 | −0.38 |
| 7.30 | −1.03 | −0.85 |
| 7.40 | −1.42 | −1.17 |
| 7.50 | −1.59 | −1.31 |
| 7.60 | −1.52 | −1.26 |
| 7.70 | −1.24 | −1.02 |
| 7.80 | −0.80 | −0.66 |
| 7.90 | −0.39 | −0.31 |
| 8.00 | −0.16 | −0.06 |

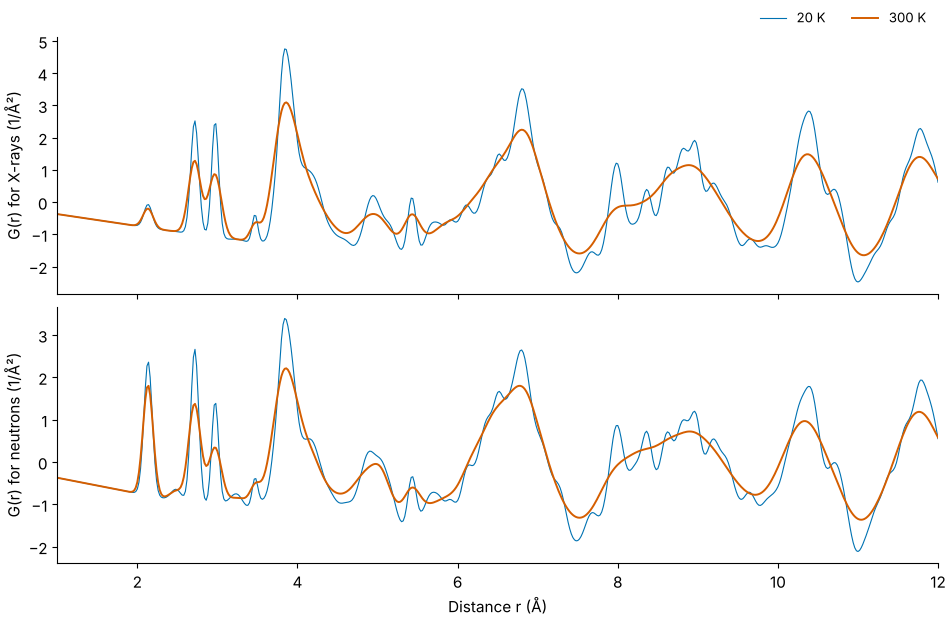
The reduced pair distribution function of S8 at 20 and 300 K, weighted for X-rays and for neutrons. The peaks' widths come from harmonic vibration alone, with no instrument's blur.

#### Kinetic energies and isotopes

An atom's kinetic energy K is half of its share of every mode's energy, and its mean force constant is its mass times its mean square angular frequency. K exceeds the classical 3kT/2 by an amount that, when hot, goes as the force constant over the mass, so among one element's sites the stiffest draws the heavy isotopes most. Modes too soft to count elsewhere are given their classical energy here. For a nominal isotope one unit heavier than the element's mean mass m, whether or not it has one, ln β = (K/kT − 3/2)/(m + 1), to first order in the mass. For the first site below at 300 K that is (45.521/25.852 − 1.5)/(19.00 + 1) = 13.04×10⁻³. Between two phases at equilibrium the difference of their 1000 ln β is the vibrational part of the fractionation, per thousand. In the heaviest elements the nucleus's size matters more.

| Element | Atoms | Nearest neighbour (Å) | K at 20 K (meV) | K at 300 K | K at 600 K | Force constant (N/m) | 1000 ln β at 300 K | At 600 K |
| --- | --- | --- | --- | --- | --- | --- | --- | --- |
| F | 1 | 2.134 | 26.087 | 45.521 | 81.064 | 107 | 13.04 | 3.39 |
| F | 1 | 2.139 | 25.776 | 45.251 | 80.912 | 102 | 12.52 | 3.25 |
| F | 2 | 2.131 | 26.890 | 45.878 | 81.249 | 113 | 13.73 | 3.57 |
| F | 2 | 2.125 | 27.217 | 46.035 | 81.334 | 115 | 14.04 | 3.65 |
| Cr | 2 | 2.703 | 19.841 | 42.346 | 79.368 | 150 | 2.60 | 0.66 |
| Cr | 2 | 2.701 | 20.071 | 42.430 | 79.411 | 154 | 2.67 | 0.68 |
| Cr | 2 | 2.698 | 19.862 | 42.353 | 79.372 | 151 | 2.61 | 0.66 |
| I | 1 | 2.990 | 7.911 | 39.404 | 77.871 | 63 | 0.19 | 0.05 |
| I | 2 | 2.698 | 8.691 | 39.565 | 77.952 | 80 | 0.24 | 0.06 |
| I | 2 | 2.721 | 8.354 | 39.490 | 77.914 | 72 | 0.22 | 0.05 |
| I | 1 | 2.969 | 7.945 | 39.442 | 77.890 | 67 | 0.20 | 0.05 |
| I | 2 | 2.750 | 7.898 | 39.430 | 77.884 | 66 | 0.20 | 0.05 |
| I | 2 | 2.703 | 8.574 | 39.542 | 77.941 | 78 | 0.23 | 0.06 |
| I | 1 | 2.716 | 8.651 | 39.538 | 77.939 | 77 | 0.23 | 0.06 |
| I | 1 | 2.717 | 8.280 | 39.490 | 77.914 | 72 | 0.22 | 0.05 |
| I | 2 | 2.717 | 8.548 | 39.520 | 77.929 | 75 | 0.22 | 0.06 |
| I | 1 | 2.718 | 8.480 | 39.511 | 77.925 | 74 | 0.22 | 0.06 |
| I | 1 | 2.715 | 8.533 | 39.525 | 77.932 | 76 | 0.23 | 0.06 |
| I | 2 | 2.750 | 7.884 | 39.411 | 77.874 | 64 | 0.19 | 0.05 |
| I | 2 | 2.725 | 8.102 | 39.455 | 77.896 | 69 | 0.20 | 0.05 |
| I | 1 | 2.720 | 8.196 | 39.479 | 77.909 | 71 | 0.21 | 0.05 |
| I | 1 | 2.722 | 8.406 | 39.500 | 77.919 | 73 | 0.22 | 0.05 |
| I | 2 | 2.714 | 8.560 | 39.524 | 77.931 | 76 | 0.23 | 0.06 |
| Lu | 2 | 2.131 | 10.801 | 40.270 | 78.318 | 213 | 0.33 | 0.08 |
| Lu | 2 | 2.125 | 10.784 | 40.263 | 78.314 | 212 | 0.33 | 0.08 |

### Limits

The motion is harmonic, so the peaks are symmetric. These values have no error bar of their own. The potential has no spins, so magnetic order, its heat capacity and its coupling to the lattice are left out. No separate long-range electric term is added to the phonons, so the splitting of longitudinal from transverse optical modes is missing at Γ and rough near it. A shell ends at the widest gap in its distances that begins within 1.35 times the shortest. For loose contacts a small change of structure can move that end far, so their counts and means can't be compared between polymorphs. The F–F contacts stop at 2.488 Å, and the next is at 3.155 Å. The I–F contacts stop at 3.269 Å, and the next is at 3.534 Å.

## Optical properties of Lu2Cr3I12F3 in polymorph S8

It is one ordered structure, in space group Cm.

#### Set-up

The cell has 40 atoms, and these vectors in Å, which fix the axes x, y and z and all fractional coordinates: a₁ = (0.5658, 0.0000, -8.1287); a₂ = (0.0000, -11.8837, 0.0000); a₃ = (-14.3682, 5.9419, 0.0046). The ground state is that of r²SCAN+rVV10 in VASP, at 600 eV on a 2×2×2 mesh, with 394 valence electrons. A Hubbard U − J of 2 eV on the d shell of Cr is added, as calculated in VASP for this composition, chosen within the range tried to match HSE06's moment, and the structure is kept as it was relaxed, without a U and with the relaxation's own spins. The spins are in the lowest collinear order that was found for a cell of 40 atoms, with all parallel.

```
       N       E                     dE             d eps       ncg     rms          rms(c)
DAV:   1     0.685496193266E+04    0.68550E+04   -0.14197E+05 10185   0.315E+03
DAV:   2     0.177535548904E+04   -0.50796E+04   -0.44714E+04  8310   0.133E+03
DAV:   3    -0.362120189928E+03   -0.21375E+04   -0.19877E+04 10770   0.617E+02
DAV:   4    -0.922211118465E+03   -0.56009E+03   -0.53773E+03 12180   0.319E+02
DAV:   5    -0.994778384174E+03   -0.72567E+02   -0.70268E+02 12135   0.119E+02
DAV:   6    -0.100452645146E+04   -0.97481E+01   -0.94339E+01 12240   0.505E+01    0.498E+01
DAV:   7    -0.897154696211E+03    0.10737E+03   -0.13090E+02 11145   0.801E+01    0.292E+01
DAV:   8    -0.900207503283E+03   -0.30528E+01   -0.30036E+01 11745   0.359E+01    0.223E+01
DAV:   9    -0.901552009629E+03   -0.13445E+01   -0.10611E+01 12075   0.262E+01    0.134E+01
DAV:  10    -0.902083766677E+03   -0.53176E+00   -0.66931E+00 12015   0.176E+01    0.724E+00
DAV:  11    -0.902292008335E+03   -0.20824E+00   -0.20610E+00 10170   0.126E+01    0.428E+00
DAV:  12    -0.902306444569E+03   -0.14436E-01   -0.17234E+00 11175   0.115E+01    0.192E+00
DAV:  13    -0.902349568429E+03   -0.43124E-01   -0.53040E-01 10515   0.528E+00    0.139E+00
DAV:  14    -0.902351538700E+03   -0.19703E-02   -0.15192E-01 11850   0.208E+00    0.117E+00
DAV:  15    -0.902353329783E+03   -0.17911E-02   -0.71725E-02 11205   0.155E+00    0.688E-01
DAV:  16    -0.902355343389E+03   -0.20136E-02   -0.20187E-02 11190   0.876E-01    0.333E-01
DAV:  17    -0.902355717457E+03   -0.37407E-03   -0.15052E-02 10395   0.743E-01    0.233E-01
DAV:  18    -0.902355805773E+03   -0.88316E-04   -0.47515E-03 11025   0.351E-01    0.166E-01
DAV:  19    -0.902355513519E+03    0.29225E-03   -0.14009E-03 11625   0.207E-01    0.109E-01
DAV:  20    -0.902355349481E+03    0.16404E-03   -0.28085E-04 10305   0.176E-01    0.440E-02
DAV:  21    -0.902355310349E+03    0.39132E-04   -0.18170E-04  9420   0.115E-01    0.200E-02
DAV:  22    -0.902355355188E+03   -0.44839E-04   -0.19413E-04  7230   0.598E-02    0.177E-02
DAV:  23    -0.902355345679E+03    0.95091E-05   -0.31972E-05  6840   0.349E-02
   1 F= -.90235535E+03 E0= -.90235535E+03  d E =-.432889E-11  mag=    18.0000
```

Its density was then held while many empty bands were found on other meshes. ε₂ is the sum of the squared dipoles of all the vertical transitions at each energy, broadened by Gaussians of 0.1 eV, since tetrahedra need too much memory in so large a cell. This treats electrons and holes as independent, so it has no excitons, no local fields and no transitions that need a phonon. These are the optical run's main settings.

```
ENCUT = 600
NBANDS = 587
ISMEAR = 0
SIGMA = 0.1
ISPIN = 2
LDAU = True
LDAUL = -1 2 -1 -1
LDAUU = 0 2 0 0
METAGGA = R2SCAN
LUSE_VDW = True
BPARAM = 11.95
CPARAM = 0.0093
ICHARG = 11
LOPTICS = True
OMEGAMAX = 120
NEDOS = 12001
CSHIFT = 1e-06
```

#### Convergence

On the 2×1×1 mesh VASP's real part begins with the static tensor:

```
  frequency dependent      REAL DIELECTRIC FUNCTION (independent particle, no local field effects) density-density
     E(ev)        X           Y           Z
    0.000000    5.235545    5.481490    5.017716
```

On the 3×2×2 mesh VASP's real part begins with the static tensor:

```
  frequency dependent      REAL DIELECTRIC FUNCTION (independent particle, no local field effects) density-density
     E(ev)        X           Y           Z
    0.000000    5.151341    5.408969    4.940536
```

| Mesh | Distinct points | Bands | Complete to (eV) | Least direct gap (eV) | ε₁(0) along x | Along y | Along z | Mean |
| --- | --- | --- | --- | --- | --- | --- | --- | --- |
| 2×1×1 | 2 | 600 | 23.42 | 1.421 | 5.234 | 5.479 | 5.016 | 5.243 |
| 3×2×2 | 6 | 600 | 23.35 | 1.414 | 5.150 | 5.407 | 4.939 | 5.166 |

A run is complete up to its top band's lowest level, measured from the valence top. VASP rounds the number of bands up to suit its processors, so two meshes can have unlike numbers. The finer mesh is the one used from here on. As a check, the static limit was also summed directly from the dipoles at the mesh's points, as ε = 1 + (8π e²/V) Σ w r²/ΔE, where r² is the squared dipole as a mean over x, y and z, with e² = 14.400 eV Å, V = 1387.93 Å³ and w each point's weight with its spins. That gives 5.165, against 5.167 from VASP. Up to 21 eV, where both runs are complete, this sum is 5.191 on the coarser mesh and 5.113 on the finer. The table shows how this sum and the oscillator strengths build up with the transitions' energy.

| Up to (eV) | ε₁(0) so far | Electrons' worth of strength |
| --- | --- | --- |
| 2 | 1.239 | 0.85 |
| 3 | 1.901 | 4.77 |
| 4 | 2.370 | 10.64 |
| 5 | 2.839 | 20.18 |
| 6 | 3.148 | 29.48 |
| 7 | 3.465 | 43.13 |
| 8 | 3.828 | 63.75 |
| 9 | 4.192 | 90.14 |
| 10 | 4.498 | 117.85 |
| 12 | 4.849 | 159.44 |
| 14 | 4.988 | 182.71 |
| 16 | 5.052 | 197.06 |
| 18 | 5.086 | 206.73 |
| 20 | 5.106 | 213.86 |
| 22 | 5.119 | 219.62 |
| 24 | 5.127 | 224.20 |
| 26 | 5.132 | 227.42 |
| 28 | 5.135 | 229.29 |
| 30 | 5.137 | 231.18 |
| all | 5.165 | 273.13 |

A complete set of bands would give about the cell's 394 electrons, so 121 are missing, all in transitions above 23.35 eV. One electron's strength at the energy ΔE adds (4π e² ħ²/mV)/ΔE² = 0.99 eV²/ΔE² to the static permittivity. So the permittivity here is too low, by at most 121 × 0.99/23.35² = 0.22, and by less as far as those transitions lie higher.

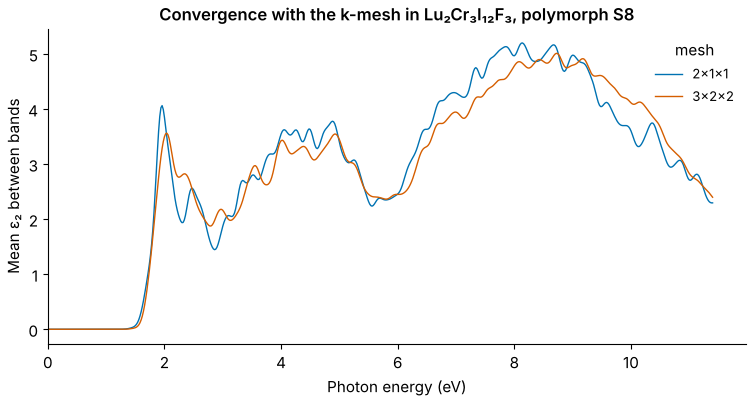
The mean ε₂ of transitions between bands on each k-mesh, as calculated, with no shift and no further smoothing.

#### The gap

The band edges were sought on the finer mesh and in a further run at the held density, at Γ and at the points where the band edges lay without a U. These are VASP's levels in eV round the gap, where the edges and the least direct gap lie.

```
 spin component 1
 k-point     1 :       0.0000    0.0000    0.5000
  band No.  band energies     occupation
    205       1.7561      1.00000
    206       1.8229      1.00000
    207       3.2366      0.00000
    208       3.2952      0.00000
 spin component 1
 k-point     2 :       0.3333    0.0000    0.5000
  band No.  band energies     occupation
    205       1.5905      1.00000
    206       1.7435      1.00000
    207       3.2261      0.00000
    208       3.2581      0.00000
```

So r²SCAN+rVV10+U has the valence top at (0, 0, 0.5), spin 1 and the conduction bottom at (0.333, 0, 0.5), spin 1, and its gap is 3.2261 − 1.8229 = 1.403 eV. The least direct gap is 1.414 eV, at (0, 0, 0.5), spin 1.

A semilocal functional tends to make gaps too narrow, so the levels were calculated again in the hybrid HSE06, with no U. A gap needs fewer k-points than a spectrum does. It was run at 500 eV on a 2×2×1 mesh, with the points where the band edges lay without a U added at no weight where the mesh lacks them. r²SCAN+U was run first with the same settings and no rVV10, to give the starting orbitals and a gap to compare with.

```
 spin component 1
 k-point     1 :       0.0000    0.0000    0.0000
  band No.  band energies     occupation
    205       1.7816      1.00000
    206       1.8226      1.00000
    207       3.3154      0.00000
    208       3.3356      0.00000
 k-point     2 :       0.5000    0.0000    0.0000
  band No.  band energies     occupation
    205       1.5759      1.00000
    206       1.7447      1.00000
    207       3.1766      0.00000
    208       3.2363      0.00000
 k-point     3 :       0.0000    0.5000    0.0000
  band No.  band energies     occupation
    205       1.6417      1.00000
    206       1.6620      1.00000
    207       3.2767      0.00000
    208       3.3589      0.00000
 k-point     4 :       0.5000    0.5000    0.0000
  band No.  band energies     occupation
    205       1.5390      1.00000
    206       1.5928      1.00000
    207       3.2257      0.00000
    208       3.2403      0.00000
 k-point     5 :       0.0000    0.0000    0.5000
  band No.  band energies     occupation
    205       1.7605      1.00000
    206       1.8256      1.00000
    207       3.2491      0.00000
    208       3.3072      0.00000
 k-point     6 :       0.3333    0.0000    0.5000
  band No.  band energies     occupation
    205       1.5953      1.00000
    206       1.7479      1.00000
    207       3.2395      0.00000
    208       3.2704      0.00000
 spin component 2
 k-point     1 :       0.0000    0.0000    0.0000
  band No.  band energies     occupation
    187       1.6544      1.00000
    188       1.6607      1.00000
    189       4.7888      0.00000
    190       4.9276      0.00000
 k-point     2 :       0.5000    0.0000    0.0000
  band No.  band energies     occupation
    187       1.3925      1.00000
    188       1.6284      1.00000
    189       4.9362      0.00000
    190       4.9587      0.00000
 k-point     3 :       0.0000    0.5000    0.0000
  band No.  band energies     occupation
    187       1.5403      1.00000
    188       1.5464      1.00000
    189       4.8993      0.00000
    190       4.9312      0.00000
 k-point     4 :       0.5000    0.5000    0.0000
  band No.  band energies     occupation
    187       1.4605      1.00000
    188       1.5016      1.00000
    189       4.9364      0.00000
    190       4.9589      0.00000
 k-point     5 :       0.0000    0.0000    0.5000
  band No.  band energies     occupation
    187       1.6171      1.00000
    188       1.6619      1.00000
    189       4.7775      0.00000
    190       4.9402      0.00000
 k-point     6 :       0.3333    0.0000    0.5000
  band No.  band energies     occupation
    187       1.4433      1.00000
    188       1.6174      1.00000
    189       4.8989      0.00000
    190       4.9489      0.00000
```

Its gap is 3.1766 − 1.8256 = 1.351 eV, and its least direct gap among these few points 1.423 eV. The hybrid then took these settings and cycles.

```
ENCUT = 500
NBANDS = 225
ISPIN = 2
GGA = PE
LHFCALC = True
HFSCREEN = 0.20787
PRECFOCK = Fast
```

```
       N       E                     dE             d eps       ncg     rms          rms(c)
DAV:   1    -0.232580480587E+03   -0.23258E+03   -0.64454E+00  7920   0.537E+01    0.245E+00
DAV:   2    -0.232821401411E+03   -0.24092E+00   -0.23878E+00  9885   0.818E+00    0.187E+00
DAV:   3    -0.232833964142E+03   -0.12563E-01   -0.20327E-01 10575   0.341E+00    0.141E+00
DAV:   4    -0.232828796359E+03    0.51678E-02   -0.66429E-02  9525   0.140E+00    0.112E+00
DAV:   5    -0.232822692460E+03    0.61039E-02   -0.16409E-02  6825   0.927E-01    0.871E-01
DAV:   6    -0.232819832305E+03    0.28602E-02   -0.11358E-02  7035   0.523E-01    0.655E-01
DAV:   7    -0.232817964050E+03    0.18683E-02   -0.17799E-03  4710   0.552E-01    0.483E-01
DAV:   8    -0.232816928396E+03    0.10357E-02   -0.15585E-03  4065   0.364E-01    0.360E-01
DAV:   9    -0.232816444536E+03    0.48386E-03   -0.18181E-03  4125   0.390E-01    0.268E-01
DAV:  10    -0.232816226408E+03    0.21813E-03   -0.14628E-03  3780   0.297E-01
   1 F= -.23281623E+03 E0= -.23281623E+03  d E =-.846654E-20  mag=    18.0000
```

These are its levels at every point that was run.

```
 spin component 1
 k-point     1 :       0.0000    0.0000    0.0000
  band No.  band energies     occupation
    205       1.4651      1.00000
    206       1.4878      1.00000
    207       3.5314      0.00000
    208       3.5335      0.00000
 k-point     2 :       0.5000    0.0000    0.0000
  band No.  band energies     occupation
    205       1.2252      1.00000
    206       1.4460      1.00000
    207       3.3712      0.00000
    208       3.4278      0.00000
 k-point     3 :       0.0000    0.5000    0.0000
  band No.  band energies     occupation
    205       1.3070      1.00000
    206       1.3245      1.00000
    207       3.4796      0.00000
    208       3.5694      0.00000
 k-point     4 :       0.5000    0.5000    0.0000
  band No.  band energies     occupation
    205       1.2007      1.00000
    206       1.2297      1.00000
    207       3.4323      0.00000
    208       3.4430      0.00000
 k-point     5 :       0.0000    0.0000    0.5000
  band No.  band energies     occupation
    205       1.4593      1.00000
    206       1.4760      1.00000
    207       3.4572      0.00000
    208       3.4968      0.00000
 k-point     6 :       0.3333    0.0000    0.5000
  band No.  band energies     occupation
    205       1.2489      1.00000
    206       1.4494      1.00000
    207       3.4402      0.00000
    208       3.4729      0.00000
 spin component 2
 k-point     1 :       0.0000    0.0000    0.0000
  band No.  band energies     occupation
    187       1.2836      1.00000
    188       1.3266      1.00000
    189       4.9110      0.00000
    190       5.0587      0.00000
 k-point     2 :       0.5000    0.0000    0.0000
  band No.  band energies     occupation
    187       1.0217      1.00000
    188       1.2927      1.00000
    189       5.0826      0.00000
    190       5.0935      0.00000
 k-point     3 :       0.0000    0.5000    0.0000
  band No.  band energies     occupation
    187       1.1736      1.00000
    188       1.1870      1.00000
    189       5.0456      0.00000
    190       5.0807      0.00000
 k-point     4 :       0.5000    0.5000    0.0000
  band No.  band energies     occupation
    187       1.0938      1.00000
    188       1.1298      1.00000
    189       5.0975      0.00000
    190       5.1208      0.00000
 k-point     5 :       0.0000    0.0000    0.5000
  band No.  band energies     occupation
    187       1.2751      1.00000
    188       1.2981      1.00000
    189       4.8985      0.00000
    190       5.0706      0.00000
 k-point     6 :       0.3333    0.0000    0.5000
  band No.  band energies     occupation
    187       1.0844      1.00000
    188       1.2815      1.00000
    189       5.0403      0.00000
    190       5.0824      0.00000
```

The valence top lies at Γ in spin 1 and the conduction bottom at (0.5, 0, 0) in spin 1, so the gap is 3.3712 − 1.4878 = 1.883 eV. Among these points the least direct gap is 1.925 eV, at (0.5, 0, 0). At the same settings the hybrid thus changes the gap by +0.532 eV. Those settings, with no rVV10, a lower cutoff and fewer points, take the gap from r²SCAN+rVV10+U's 1.403 to 1.351 eV, which no error bar here covers. Against the gap of the spectrum's own bands, HSE06's lies 1.8834 − 1.4032 = 0.4802 eV higher. Moving all their empty levels up by that puts their least direct gap at 1.414 + 0.480 = 1.89 eV.

These are the gaps within each spin, from the levels of those two runs.

| Spin | r²SCAN+U (eV) | HSE06 (eV) | Change |
| --- | --- | --- | --- |
| 1 | 1.351 | 1.883 | +0.532 |
| 2 | 3.116 | 3.572 | +0.456 |

For an error bar both were run again on a 1×1×1 mesh. First r²SCAN+U, then HSE06:

```
 spin component 1
 k-point     2 :       0.0000    0.0000    0.5000
  band No.  band energies     occupation
    205       1.7942      1.00000
    206       1.8551      1.00000
    207       3.3062      0.00000
    208       3.3611      0.00000
 spin component 1
 k-point     3 :       0.3333    0.0000    0.5000
  band No.  band energies     occupation
    205       1.6264      1.00000
    206       1.7799      1.00000
    207       3.2382      0.00000
    208       3.2709      0.00000
```

```
 spin component 1
 k-point     1 :       0.0000    0.0000    0.0000
  band No.  band energies     occupation
    205       1.4609      1.00000
    206       1.4977      1.00000
    207       3.6035      0.00000
    208       3.6065      0.00000
 spin component 1
 k-point     3 :       0.3333    0.0000    0.5000
  band No.  band energies     occupation
    205       1.2807      1.00000
    206       1.4878      1.00000
    207       3.4263      0.00000
    208       3.4583      0.00000
```

Here the gaps are 3.2382 − 1.8551 = 1.383 eV and 3.4263 − 1.4977 = 1.929 eV, so the hybrid's change is +0.546 eV. HSE06's gaps on the two meshes differ by |1.8834 − 1.9286| = 0.0452 eV.

Heavy atoms' orbitals make up part of the band edges, so r²SCAN+U was also run with spinors and spin–orbit coupling, self-consistently on a 2×1×1 mesh with the points where the band edges lay without a U added, and with the spins along z. These are the edges without the coupling, and then with it, where each level holds one electron.

```
 spin component 1
 k-point     3 :       0.0000    0.0000    0.5000
  band No.  band energies     occupation
    205       1.7655      1.00000
    206       1.8314      1.00000
    207       3.2639      0.00000
    208       3.3229      0.00000
 spin component 1
 k-point     2 :       0.5000    0.0000    0.0000
  band No.  band energies     occupation
    205       1.5828      1.00000
    206       1.7498      1.00000
    207       3.1745      0.00000
    208       3.2309      0.00000
```

```
 k-point     1 :       0.0000    0.0000    0.0000
  band No.  band energies     occupation
    391       1.8475      1.00000
    392       1.9305      1.00000
    393       1.9613      1.00000
    394       2.0463      1.00000
    395       3.3438      0.00000
    396       3.3736      0.00000
    397       3.4242      0.00000
    398       3.4552      0.00000
 k-point     2 :       0.5000    0.0000    0.0000
  band No.  band energies     occupation
    391       1.6209      1.00000
    392       1.7426      1.00000
    393       1.8424      1.00000
    394       1.9592      1.00000
    395       3.1939      0.00000
    396       3.2512      0.00000
    397       3.2740      0.00000
    398       3.3969      0.00000
```

The gap goes from 3.1745 − 1.8314 = 1.343 eV to 3.1939 − 2.0463 = 1.148 eV, a change of -0.196 eV. Added to HSE06's gap, that gives 1.69 eV. The spectrum below leaves the coupling out.

#### Which transitions are allowed

A transition's oscillator strength along an axis is f = ΔE |r|² / (ħ²/2m), with r the dipole between its two states, read from VASP's file WAVEDER. It is added up over degenerate levels, for one spin. ħ²/2m is 3.810 eV Å². Here and below, physical constants are CODATA's. V1 is the highest filled band and C1 the lowest empty one. Here a transition counts as allowed if f reaches 0.05 along some axis, as forbidden if it stays under 0.001, and as weak in between. These are the lowest at the points of the further run, among those from at most the 11 highest filled bands to at most the 7 lowest empty ones, with r²SCAN+rVV10+U's own energies.

At (0, 0, 0.5):

| ΔE (eV) | Spin | From | To | r² along x, y, z (Å²) | f along x | f along y | f along z | Kind |
| --- | --- | --- | --- | --- | --- | --- | --- | --- |
| 1.414 | 1 | V1 (I p 94%) | C1 (Cr d 72% and I p 25%) | 0.0040, 0.0000, 0.0018 | 0.0015 | 0.0000 | 0.0007 | weak |
| 1.472 | 1 | V1 (I p 94%) | C2 (Cr d 68% and I p 28%) | 0.0000, 0.0376, 0.0000 | 0.0000 | 0.0145 | 0.0000 | weak |
| 1.481 | 1 | V2 (I p 93%) | C1 (Cr d 72% and I p 25%) | 0.0002, 0.0000, 0.0002 | 0.0001 | 0.0000 | 0.0001 | forbidden |
| 1.539 | 1 | V2 (I p 93%) | C2 (Cr d 68% and I p 28%) | 0.0000, 0.0084, 0.0000 | 0.0000 | 0.0034 | 0.0000 | weak |
| 1.617 | 1 | V1 (I p 94%) | C3 (Cr d 68% and I p 29%) | 0.0000, 0.0001, 0.0000 | 0.0000 | 0.0000 | 0.0000 | forbidden |
| 1.640 | 1 | V3 (I p 89%) | C1 (Cr d 72% and I p 25%) | 0.0004, 0.0000, 0.0000 | 0.0001 | 0.0000 | 0.0000 | forbidden |
| 1.646 | 1 | V1 (I p 94%) | C4 (Cr d 68% and I p 30%) | 0.0000, 0.0000, 0.0000 | 0.0000 | 0.0000 | 0.0000 | forbidden |
| 1.656 | 1 | V1 (I p 94%) | C5 (Cr d 67% and I p 31%) | 0.0010, 0.0000, 0.1076 | 0.0004 | 0.0000 | 0.0468 | weak |
| 1.670 | 1 | V4 (I p 94%) | C1 (Cr d 72% and I p 25%) | 0.0000, 0.0003, 0.0000 | 0.0000 | 0.0001 | 0.0000 | forbidden |
| 1.683 | 1 | V2 (I p 93%) | C3 (Cr d 68% and I p 29%) | 0.0000, 0.0174, 0.0000 | 0.0000 | 0.0077 | 0.0000 | weak |
| 1.699 | 1 | V1 (I p 94%) | C6 (Cr d 65% and I p 32%) | 0.0064, 0.0000, 0.1353 | 0.0028 | 0.0000 | 0.0603 | allowed |
| 1.699 | 1 | V3 (I p 89%) | C2 (Cr d 68% and I p 28%) | 0.0000, 0.1282, 0.0000 | 0.0000 | 0.0572 | 0.0000 | allowed |

At (0.333, 0, 0.5):

| ΔE (eV) | Spin | From | To | r² along x, y, z (Å²) | f along x | f along y | f along z | Kind |
| --- | --- | --- | --- | --- | --- | --- | --- | --- |
| 1.483 | 1 | V1 (I p 92%) | C1 (Cr d 72% and I p 24%) | 0.0000, 0.0251, 0.0000 | 0.0000 | 0.0098 | 0.0000 | weak |
| 1.515 | 1 | V1 (I p 92%) | C2 (Cr d 72% and I p 25%) | 0.0000, 0.0036, 0.0000 | 0.0000 | 0.0014 | 0.0000 | weak |
| 1.596 | 1 | V1 (I p 92%) | C3+4 (Cr d 70% and I p 27%) | 0.0044, 0.0013, 0.0011 | 0.0019 | 0.0005 | 0.0005 | weak |
| 1.636 | 1 | V2 (I p 87%) | C1 (Cr d 72% and I p 24%) | 0.0000, 0.0548, 0.0000 | 0.0000 | 0.0235 | 0.0000 | weak |
| 1.668 | 1 | V2 (I p 87%) | C2 (Cr d 72% and I p 25%) | 0.0000, 0.0559, 0.0000 | 0.0000 | 0.0245 | 0.0000 | weak |
| 1.677 | 1 | V1 (I p 92%) | C5 (Cr d 67% and I p 30%) | 0.0000, 0.0009, 0.0000 | 0.0000 | 0.0004 | 0.0000 | forbidden |
| 1.681 | 1 | V3 (I p 91%) | C1 (Cr d 72% and I p 24%) | 0.0418, 0.0000, 0.0310 | 0.0184 | 0.0000 | 0.0137 | weak |
| 1.702 | 1 | V1 (I p 92%) | C6 (Cr d 66% and I p 31%) | 0.0083, 0.0000, 0.0617 | 0.0037 | 0.0000 | 0.0276 | weak |
| 1.709 | 1 | V4 (I p 88%) | C1 (Cr d 72% and I p 24%) | 0.0000, 0.1170, 0.0000 | 0.0000 | 0.0525 | 0.0000 | allowed |
| 1.713 | 1 | V3 (I p 91%) | C2 (Cr d 72% and I p 25%) | 0.0365, 0.0000, 0.0434 | 0.0164 | 0.0000 | 0.0195 | weak |
| 1.731 | 1 | V5 (I p 91%) | C1 (Cr d 72% and I p 24%) | 0.0329, 0.0000, 0.0412 | 0.0149 | 0.0000 | 0.0187 | weak |
| 1.737 | 1 | V1 (I p 92%) | C7 (Cr d 68% and I p 29%) | 0.0000, 0.0106, 0.0000 | 0.0000 | 0.0049 | 0.0000 | weak |

At Γ:

| ΔE (eV) | Spin | From | To | r² along x, y, z (Å²) | f along x | f along y | f along z | Kind |
| --- | --- | --- | --- | --- | --- | --- | --- | --- |
| 1.483 | 1 | V1 (I p 94%) | C1 (Cr d 70% and I p 27%) | 0.0111, 0.0000, 0.0022 | 0.0043 | 0.0000 | 0.0009 | weak |
| 1.503 | 1 | V1 (I p 94%) | C2 (Cr d 69% and I p 27%) | 0.0000, 0.0293, 0.0000 | 0.0000 | 0.0115 | 0.0000 | weak |
| 1.525 | 1 | V2 (I p 94%) | C1 (Cr d 70% and I p 27%) | 0.0076, 0.0000, 0.0034 | 0.0030 | 0.0000 | 0.0014 | weak |
| 1.545 | 1 | V2 (I p 94%) | C2 (Cr d 69% and I p 27%) | 0.0000, 0.0011, 0.0000 | 0.0000 | 0.0005 | 0.0000 | forbidden |
| 1.575 | 1 | V1 (I p 94%) | C3 (Cr d 69% and I p 27%) | 0.0000, 0.0054, 0.0000 | 0.0000 | 0.0022 | 0.0000 | weak |
| 1.584 | 1 | V1 (I p 94%) | C4 (Cr d 68% and I p 29%) | 0.0007, 0.0000, 0.0066 | 0.0003 | 0.0000 | 0.0027 | weak |
| 1.617 | 1 | V2 (I p 94%) | C3 (Cr d 69% and I p 27%) | 0.0000, 0.0304, 0.0000 | 0.0000 | 0.0129 | 0.0000 | weak |
| 1.626 | 1 | V2 (I p 94%) | C4 (Cr d 68% and I p 29%) | 0.0438, 0.0000, 0.1688 | 0.0187 | 0.0000 | 0.0720 | allowed |
| 1.652 | 1 | V1 (I p 94%) | C5 (Cr d 68% and I p 30%) | 0.0000, 0.0000, 0.0000 | 0.0000 | 0.0000 | 0.0000 | forbidden |
| 1.693 | 1 | V1 (I p 94%) | C6 (Cr d 65% and I p 32%) | 0.0000, 0.0164, 0.0000 | 0.0000 | 0.0073 | 0.0000 | weak |
| 1.694 | 1 | V2 (I p 94%) | C5 (Cr d 68% and I p 30%) | 0.0000, 0.0011, 0.0000 | 0.0000 | 0.0005 | 0.0000 | forbidden |
| 1.700 | 1 | V1 (I p 94%) | C7 (Cr d 65% and I p 33%) | 0.0000, 0.0000, 0.2058 | 0.0000 | 0.0000 | 0.0918 | allowed |

The lowest transition, at (0, 0, 0.5), goes from I p 94% to Cr d 72% and I p 25%. It is weak, with f = 0.001 along x. The lowest allowed one at the points listed lies 0.212 eV higher, at Γ.

#### The spectrum

These are rows of VASP's imaginary part, every 0.1 eV and then every 0.5, on the 3×2×2 mesh, from just under the gap, before any shift.

```
  frequency dependent IMAGINARY DIELECTRIC FUNCTION (independent particle, no local field effects) density-density
     E(ev)      X         Y         Z
    1.200000    0.000009    0.000011    0.000004
    1.300000    0.000297    0.001131    0.000120
    1.400000    0.002303    0.016929    0.001084
    1.500000    0.010212    0.056631    0.016017
    1.600000    0.078551    0.279191    0.141024
    1.700000    0.400123    1.220586    0.506684
    1.800000    1.179547    2.446859    1.338897
    1.900000    2.406626    2.940657    2.837368
    2.000000    3.695087    3.697811    3.218700
    2.100000    3.670000    4.049765    2.378031
    2.200000    2.820709    3.749394    1.929592
    2.300000    2.451343    4.059260    1.861643
    2.400000    2.464041    3.641420    2.147084
    2.500000    2.310876    2.757687    2.283126
    2.600000    2.473853    2.208184    1.841521
    2.700000    2.385552    2.167236    1.359479
    2.800000    2.163501    2.120389    1.384775
    2.900000    2.444778    2.049593    1.723306
    3.000000    2.614490    2.067991    1.760261
    3.100000    2.221834    2.034911    1.748876
    3.200000    2.031711    2.084446    1.986748
    3.300000    1.895574    2.376318    2.406206
    3.400000    1.998861    3.025272    2.642853
    3.500000    2.453322    3.551852    2.697335
    3.600000    3.017847    3.379517    2.316033
    3.700000    2.717709    3.032093    2.235405
    3.800000    2.761297    2.943871    2.280029
    3.900000    3.009820    3.727464    2.369856
    4.000000    3.257086    4.258377    2.744315
    4.100000    3.425159    3.663353    2.807241
    4.200000    3.446910    3.070383    3.060337
    4.300000    3.641725    2.907905    3.314656
    4.400000    3.524212    3.288735    3.135405
    4.500000    3.163730    3.524076    2.722407
    4.600000    3.121932    3.583743    2.519379
    4.700000    3.246555    3.694801    2.746964
    4.800000    3.428201    3.588828    3.102523
    4.900000    3.512116    3.659571    3.449766
    5.000000    3.417749    3.424083    3.509536
    5.100000    3.064126    3.017861    3.309703
    5.200000    3.054590    2.730269    3.299466
    5.300000    2.941593    2.557160    3.268978
    5.400000    2.616136    2.510097    2.779766
    5.500000    2.445321    2.374377    2.539343
    5.600000    2.339228    2.398959    2.422540
    5.700000    2.282099    2.494964    2.387934
    5.800000    2.223242    2.546715    2.344673
    5.900000    2.312215    2.559529    2.382199
    6.000000    2.395219    2.572804    2.368314
    6.100000    2.412606    2.662963    2.331648
    6.200000    2.564336    2.572843    2.672513
    6.300000    2.763633    2.775717    3.088605
    6.400000    3.205855    3.167683    3.239886
    6.500000    3.585493    3.028132    3.346524
    6.600000    3.707049    3.166419    3.735608
    6.700000    3.641913    3.507555    4.059610
    6.800000    3.652733    3.546354    4.049051
    6.900000    3.795177    3.830495    4.016439
    7.000000    3.826507    4.187807    3.849007
    7.100000    3.628310    4.005162    3.875701
    7.200000    3.678028    3.982966    4.004940
    7.300000    4.031717    4.169777    4.240100
    7.400000    4.165770    4.111902    4.360489
    7.500000    4.293364    4.228964    4.376062
    7.600000    4.351261    4.195617    4.660254
    7.700000    4.403040    4.285405    4.838481
    7.800000    4.494809    4.449786    4.646312
    7.900000    4.791202    4.337756    4.678708
    8.000000    5.099843    4.206174    5.013588
    8.100000    5.172466    4.238492    5.158089
    8.200000    5.059846    4.184820    5.072762
    8.300000    5.066280    4.267215    5.009714
    8.400000    5.223743    4.366332    5.048940
    8.500000    4.954307    4.614062    5.012297
    8.600000    4.728791    4.791241    5.063605
    8.700000    4.807073    4.846807    5.351518
    8.800000    4.733332    4.836410    5.161268
    8.900000    4.692194    4.620306    4.935222
    9.000000    4.922376    4.570814    4.889279
    9.100000    4.910828    4.636210    5.045320
    9.200000    4.966486    4.718753    4.997620
    9.300000    4.793250    4.648662    4.624486
    9.400000    4.711239    4.539164    4.592566
    9.500000    4.650623    4.466694    4.695616
    9.600000    4.628690    4.441459    4.435044
    9.700000    4.672475    4.286201    4.225571
    9.800000    4.547404    4.131106    4.108383
    9.900000    4.391560    4.190363    4.025323
   10.000000    4.251857    4.085829    4.009233
   10.100000    4.081193    4.265674    3.976080
   10.200000    3.916937    4.485045    3.893851
   10.300000    3.777366    4.366203    3.748751
   10.400000    3.552762    4.185655    3.734718
   10.500000    3.520218    3.786712    3.730943
   10.600000    3.427757    3.396517    3.432518
   10.700000    3.276988    3.364068    3.171330
   10.800000    3.176100    3.273306    3.058043
   10.900000    3.003428    3.147956    2.950037
   11.000000    2.771103    2.917501    2.788557
   11.100000    2.770580    2.740933    2.691381
   11.200000    2.711888    2.652022    2.570959
   11.300000    2.583004    2.503091    2.490845
   11.400000    2.354511    2.481183    2.346884
   11.500000    2.241817    2.423178    2.259379
   12.000000    1.961708    2.120607    1.891099
   12.500000    1.699456    1.566698    1.563389
   13.000000    1.335740    1.310866    1.375419
   13.500000    1.154269    1.263630    1.230898
   14.000000    0.996810    1.123712    1.056953
   14.500000    0.811106    0.847521    0.833150
   15.000000    0.703147    0.750323    0.758866
   15.500000    0.611612    0.651825    0.631343
   16.000000    0.574325    0.582313    0.561550
   16.500000    0.500868    0.506846    0.486901
   17.000000    0.432578    0.445874    0.448165
   17.500000    0.407785    0.375379    0.387319
   18.000000    0.352280    0.344298    0.348414
   18.500000    0.314077    0.308109    0.319611
   19.000000    0.281301    0.282560    0.287888
   19.500000    0.279456    0.264649    0.288035
   20.000000    0.261956    0.236421    0.269348
   20.500000    0.232371    0.237435    0.225508
   21.000000    0.211085    0.230127    0.212584
   21.500000    0.189643    0.201228    0.189611
   22.000000    0.184714    0.178263    0.183975
   22.500000    0.169761    0.169617    0.163395
   23.000000    0.160053    0.154222    0.158317
```

Every transition under 30 eV was moved up by the 0.480 eV that brings the gap to HSE06's, with its dipole kept, and ε₁ was found again. That takes the mean static permittivity from 5.17 to 4.78, with principal values from 4.51 to 4.98.

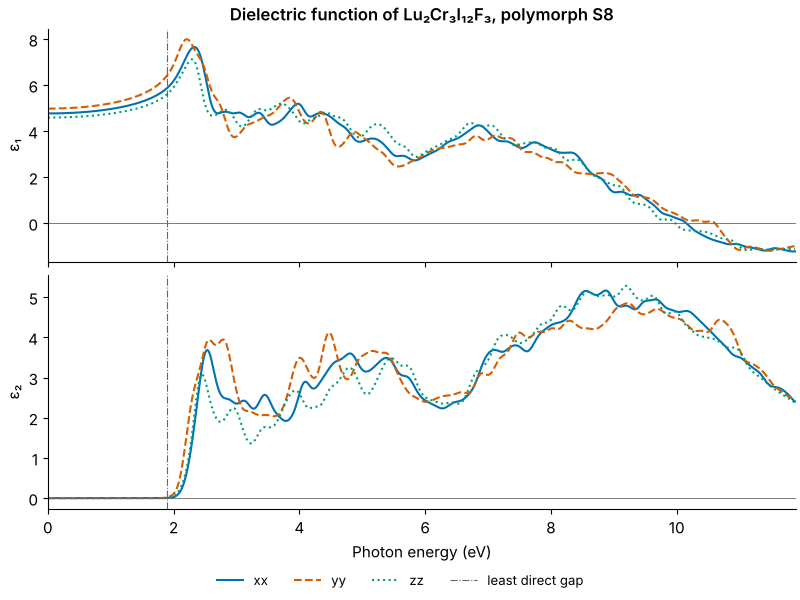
The real (top) and imaginary (bottom) diagonal parts of the dielectric tensor from independent transitions in r²SCAN+rVV10+U, moved up by 0.48 eV to HSE06's gap, smoothed by 0.05 eV.

The table gives the tensor that results, in the axes above, each value as a mean over 0.02 eV. The complex index is n + ik = √ε, the absorption coefficient is α = 4πk/λ, and the reflectance face on is |(√ε − 1)/(√ε + 1)|². In the table n, k and α are those of the mean of the tensor's diagonal, and R is the mean over its three principal polarisations.

| Energy (eV) | ε₁ xx | ε₁ yy | ε₁ zz | ε₁ xz | ε₂ xx | ε₂ yy | ε₂ zz | ε₂ xz | n | k | α (1/µm) | R (%) |
| --- | --- | --- | --- | --- | --- | --- | --- | --- | --- | --- | --- | --- |
| 0.0 | 4.77 | 4.98 | 4.59 | -0.15 | 0.00 | 0.00 | 0.00 | 0.00 | 2.186 | 0.000 | 0.00 | 13.8 |
| 0.5 | 4.81 | 5.03 | 4.63 | -0.15 | 0.00 | 0.00 | 0.00 | 0.00 | 2.196 | 0.000 | 0.00 | 14.0 |
| 0.9 | 4.92 | 5.16 | 4.72 | -0.16 | 0.00 | 0.00 | 0.00 | 0.00 | 2.221 | 0.000 | 0.00 | 14.4 |
| 1.0 | 4.96 | 5.21 | 4.76 | -0.17 | 0.00 | 0.00 | 0.00 | 0.00 | 2.231 | 0.000 | 0.00 | 14.5 |
| 1.1 | 5.01 | 5.26 | 4.80 | -0.17 | 0.00 | 0.00 | 0.00 | 0.00 | 2.241 | 0.000 | 0.00 | 14.7 |
| 1.2 | 5.06 | 5.33 | 4.85 | -0.18 | 0.00 | 0.00 | 0.00 | 0.00 | 2.254 | 0.000 | 0.00 | 14.8 |
| 1.3 | 5.12 | 5.41 | 4.91 | -0.19 | 0.00 | 0.00 | 0.00 | 0.00 | 2.268 | 0.000 | 0.00 | 15.0 |
| 1.4 | 5.19 | 5.50 | 4.97 | -0.20 | 0.00 | 0.00 | 0.00 | 0.00 | 2.285 | 0.000 | 0.00 | 15.3 |
| 1.5 | 5.28 | 5.61 | 5.05 | -0.21 | 0.00 | 0.00 | 0.00 | 0.00 | 2.305 | 0.000 | 0.00 | 15.6 |
| 1.6 | 5.38 | 5.74 | 5.14 | -0.22 | 0.00 | 0.00 | 0.00 | 0.00 | 2.328 | 0.000 | 0.00 | 15.9 |
| 1.7 | 5.51 | 5.90 | 5.26 | -0.24 | 0.00 | 0.00 | 0.00 | 0.00 | 2.357 | 0.000 | 0.00 | 16.3 |
| 1.8 | 5.66 | 6.12 | 5.40 | -0.27 | 0.00 | 0.00 | 0.00 | 0.00 | 2.393 | 0.000 | 0.00 | 16.8 |
| 1.9 | 5.87 | 6.41 | 5.60 | -0.31 | 0.00 | 0.02 | 0.00 | 0.00 | 2.441 | 0.002 | 0.04 | 17.5 |
| 2.0 | 6.16 | 6.85 | 5.89 | -0.37 | 0.02 | 0.07 | 0.03 | -0.01 | 2.510 | 0.008 | 0.16 | 18.5 |
| 2.1 | 6.62 | 7.59 | 6.33 | -0.47 | 0.11 | 0.41 | 0.19 | -0.07 | 2.617 | 0.045 | 0.97 | 19.9 |
| 2.2 | 7.23 | 8.11 | 6.84 | -0.57 | 0.52 | 1.48 | 0.63 | -0.24 | 2.724 | 0.161 | 3.59 | 21.5 |
| 2.3 | 7.70 | 7.74 | 7.25 | -0.45 | 1.42 | 2.62 | 1.61 | -0.55 | 2.771 | 0.340 | 7.92 | 22.7 |
| 2.4 | 7.58 | 7.22 | 6.57 | -0.06 | 2.70 | 3.06 | 3.09 | -0.60 | 2.724 | 0.542 | 13.18 | 23.1 |
| 2.5 | 6.49 | 6.76 | 4.99 | 0.11 | 3.79 | 3.85 | 3.01 | -0.17 | 2.561 | 0.693 | 17.55 | 22.1 |
| 2.6 | 5.02 | 5.65 | 4.62 | -0.32 | 3.51 | 3.94 | 2.27 | -0.10 | 2.360 | 0.687 | 18.09 | 19.6 |
| 2.7 | 4.72 | 5.39 | 4.73 | -0.28 | 2.70 | 3.75 | 1.89 | -0.42 | 2.304 | 0.603 | 16.51 | 18.3 |
| 2.8 | 4.87 | 4.71 | 4.95 | -0.13 | 2.46 | 4.06 | 1.92 | -0.40 | 2.285 | 0.616 | 17.47 | 18.4 |
| 2.9 | 4.78 | 3.79 | 4.87 | -0.08 | 2.48 | 3.47 | 2.22 | -0.42 | 2.205 | 0.618 | 18.15 | 17.5 |
| 3.0 | 4.79 | 3.71 | 4.36 | -0.01 | 2.29 | 2.62 | 2.25 | -0.38 | 2.144 | 0.557 | 16.93 | 16.0 |
| 3.1 | 4.78 | 4.08 | 4.13 | -0.02 | 2.47 | 2.16 | 1.70 | -0.38 | 2.139 | 0.494 | 15.52 | 15.3 |
| 3.2 | 4.54 | 4.33 | 4.48 | 0.04 | 2.31 | 2.19 | 1.32 | -0.36 | 2.157 | 0.450 | 14.59 | 15.3 |
| 3.3 | 4.77 | 4.39 | 4.93 | 0.03 | 2.17 | 2.08 | 1.43 | -0.40 | 2.209 | 0.429 | 14.34 | 15.8 |
| 3.4 | 4.81 | 4.56 | 4.96 | 0.22 | 2.55 | 2.06 | 1.77 | -0.43 | 2.236 | 0.475 | 16.38 | 16.5 |
| 3.5 | 4.30 | 4.66 | 4.87 | 0.34 | 2.56 | 2.08 | 1.76 | -0.19 | 2.202 | 0.484 | 17.18 | 16.1 |
| 3.6 | 4.28 | 4.81 | 5.06 | 0.14 | 2.15 | 2.02 | 1.77 | 0.02 | 2.217 | 0.446 | 16.29 | 16.0 |
| 3.7 | 4.42 | 5.15 | 5.23 | -0.06 | 1.99 | 2.11 | 2.07 | -0.11 | 2.267 | 0.454 | 17.02 | 16.6 |
| 3.8 | 4.72 | 5.45 | 5.12 | 0.01 | 1.88 | 2.47 | 2.46 | -0.22 | 2.310 | 0.491 | 18.92 | 17.5 |
| 3.9 | 5.07 | 5.43 | 4.82 | -0.03 | 2.06 | 3.17 | 2.69 | -0.18 | 2.330 | 0.567 | 22.40 | 18.3 |
| 4.0 | 5.28 | 4.82 | 4.38 | 0.00 | 2.60 | 3.58 | 2.65 | -0.35 | 2.289 | 0.643 | 26.07 | 18.5 |
| 4.1 | 4.73 | 4.31 | 4.32 | 0.17 | 3.00 | 3.32 | 2.24 | -0.31 | 2.207 | 0.646 | 26.86 | 17.6 |
| 4.2 | 4.61 | 4.36 | 4.56 | 0.18 | 2.67 | 2.98 | 2.26 | -0.23 | 2.206 | 0.597 | 25.42 | 17.1 |
| 4.3 | 4.80 | 4.83 | 4.60 | 0.22 | 2.81 | 3.03 | 2.25 | -0.18 | 2.258 | 0.598 | 26.05 | 17.7 |
| 4.4 | 4.77 | 4.80 | 4.86 | 0.17 | 3.05 | 3.94 | 2.44 | -0.09 | 2.298 | 0.684 | 30.52 | 19.0 |
| 4.5 | 4.63 | 3.77 | 4.71 | 0.09 | 3.30 | 4.21 | 2.79 | -0.13 | 2.228 | 0.771 | 35.15 | 19.3 |
| 4.6 | 4.36 | 3.23 | 4.61 | 0.14 | 3.43 | 3.49 | 2.84 | -0.13 | 2.153 | 0.755 | 35.22 | 18.3 |
| 4.7 | 4.22 | 3.44 | 4.54 | 0.02 | 3.47 | 3.01 | 3.12 | -0.08 | 2.150 | 0.744 | 35.46 | 17.9 |
| 4.8 | 3.94 | 3.86 | 4.13 | 0.00 | 3.65 | 2.91 | 3.30 | -0.30 | 2.137 | 0.768 | 37.38 | 18.1 |
| 4.9 | 3.53 | 4.02 | 3.74 | 0.20 | 3.46 | 3.37 | 3.07 | -0.33 | 2.094 | 0.789 | 39.17 | 17.9 |
| 5.0 | 3.54 | 3.72 | 3.74 | 0.30 | 3.15 | 3.54 | 2.65 | -0.27 | 2.059 | 0.757 | 38.34 | 17.2 |
| 5.1 | 3.67 | 3.57 | 4.10 | 0.34 | 3.15 | 3.64 | 2.55 | -0.17 | 2.083 | 0.747 | 38.62 | 17.4 |
| 5.2 | 3.69 | 3.28 | 4.32 | 0.34 | 3.28 | 3.67 | 2.82 | -0.14 | 2.090 | 0.779 | 41.05 | 17.9 |
| 5.3 | 3.54 | 3.12 | 4.29 | 0.41 | 3.44 | 3.59 | 3.18 | -0.08 | 2.078 | 0.819 | 43.99 | 18.3 |
| 5.4 | 3.26 | 2.84 | 3.99 | 0.40 | 3.52 | 3.65 | 3.47 | 0.04 | 2.031 | 0.873 | 47.77 | 18.5 |
| 5.5 | 2.92 | 2.48 | 3.59 | 0.40 | 3.34 | 3.33 | 3.49 | 0.06 | 1.939 | 0.874 | 48.70 | 17.6 |
| 5.6 | 2.92 | 2.46 | 3.39 | 0.47 | 3.04 | 2.97 | 3.28 | 0.21 | 1.895 | 0.817 | 46.35 | 16.3 |
| 5.7 | 2.91 | 2.55 | 3.32 | 0.32 | 3.06 | 2.69 | 3.32 | 0.45 | 1.888 | 0.800 | 46.23 | 15.8 |
| 5.8 | 2.70 | 2.73 | 2.91 | 0.06 | 2.88 | 2.54 | 3.18 | 0.46 | 1.840 | 0.779 | 45.79 | 15.1 |
| 5.9 | 2.76 | 2.83 | 2.88 | -0.07 | 2.56 | 2.47 | 2.70 | 0.34 | 1.823 | 0.707 | 42.25 | 13.9 |
| 6.0 | 2.92 | 3.00 | 3.09 | -0.11 | 2.42 | 2.38 | 2.50 | 0.26 | 1.852 | 0.657 | 39.96 | 13.6 |
| 6.1 | 3.05 | 3.16 | 3.25 | -0.14 | 2.35 | 2.43 | 2.44 | 0.21 | 1.886 | 0.637 | 39.37 | 13.7 |
| 6.2 | 3.17 | 3.25 | 3.35 | -0.17 | 2.26 | 2.50 | 2.38 | 0.16 | 1.909 | 0.624 | 39.21 | 13.8 |
| 6.3 | 3.40 | 3.27 | 3.52 | -0.22 | 2.21 | 2.54 | 2.34 | 0.15 | 1.941 | 0.609 | 38.90 | 14.0 |
| 6.4 | 3.59 | 3.33 | 3.65 | -0.26 | 2.34 | 2.56 | 2.39 | 0.05 | 1.975 | 0.616 | 39.93 | 14.5 |
| 6.5 | 3.65 | 3.41 | 3.77 | -0.28 | 2.40 | 2.59 | 2.35 | -0.03 | 1.996 | 0.613 | 40.40 | 14.7 |
| 6.6 | 3.83 | 3.42 | 4.11 | -0.23 | 2.44 | 2.66 | 2.37 | -0.13 | 2.039 | 0.610 | 40.80 | 15.2 |
| 6.7 | 4.02 | 3.58 | 4.39 | -0.17 | 2.58 | 2.57 | 2.76 | -0.17 | 2.096 | 0.629 | 42.74 | 16.0 |
| 6.8 | 4.23 | 3.86 | 4.29 | -0.10 | 2.83 | 2.87 | 3.14 | -0.19 | 2.145 | 0.687 | 47.37 | 17.2 |
| 6.9 | 4.26 | 3.63 | 4.17 | -0.05 | 3.31 | 3.18 | 3.26 | -0.16 | 2.143 | 0.758 | 53.01 | 18.0 |
| 7.0 | 3.98 | 3.60 | 4.25 | -0.05 | 3.62 | 3.01 | 3.39 | -0.11 | 2.134 | 0.782 | 55.48 | 18.2 |
| 7.1 | 3.70 | 3.85 | 4.24 | -0.14 | 3.71 | 3.24 | 3.82 | -0.09 | 2.151 | 0.835 | 60.07 | 19.0 |
| 7.2 | 3.54 | 3.70 | 3.85 | -0.20 | 3.62 | 3.53 | 4.06 | -0.23 | 2.116 | 0.883 | 64.47 | 19.3 |
| 7.3 | 3.58 | 3.68 | 3.60 | -0.10 | 3.69 | 3.58 | 4.07 | -0.37 | 2.103 | 0.898 | 66.44 | 19.4 |
| 7.4 | 3.43 | 3.71 | 3.36 | -0.01 | 3.81 | 3.93 | 3.97 | -0.35 | 2.091 | 0.933 | 70.01 | 19.8 |
| 7.5 | 3.26 | 3.27 | 3.42 | 0.06 | 3.79 | 4.18 | 3.83 | -0.44 | 2.057 | 0.957 | 72.72 | 19.8 |
| 7.6 | 3.29 | 3.06 | 3.49 | 0.23 | 3.61 | 3.98 | 3.92 | -0.38 | 2.040 | 0.940 | 72.37 | 19.5 |
| 7.7 | 3.53 | 3.11 | 3.51 | 0.29 | 3.75 | 4.03 | 4.03 | -0.31 | 2.071 | 0.950 | 74.16 | 19.9 |
| 7.8 | 3.48 | 2.95 | 3.48 | 0.33 | 4.06 | 4.18 | 4.28 | -0.19 | 2.077 | 1.004 | 79.39 | 20.8 |
| 7.9 | 3.33 | 2.84 | 3.26 | 0.28 | 4.19 | 4.09 | 4.36 | -0.15 | 2.049 | 1.028 | 82.34 | 20.9 |
| 8.0 | 3.21 | 2.78 | 3.29 | 0.31 | 4.31 | 4.27 | 4.40 | -0.17 | 2.051 | 1.055 | 85.56 | 21.3 |
| 8.1 | 3.08 | 2.62 | 3.20 | 0.42 | 4.36 | 4.16 | 4.72 | -0.08 | 2.035 | 1.084 | 88.97 | 21.7 |
| 8.2 | 3.05 | 2.67 | 2.81 | 0.32 | 4.40 | 4.33 | 4.82 | 0.10 | 2.022 | 1.117 | 92.79 | 22.1 |
| 8.3 | 3.08 | 2.38 | 2.69 | 0.19 | 4.53 | 4.45 | 4.64 | 0.02 | 2.001 | 1.134 | 95.39 | 22.3 |
| 8.4 | 3.02 | 2.17 | 2.81 | 0.28 | 4.88 | 4.32 | 4.74 | -0.03 | 2.003 | 1.160 | 98.78 | 22.8 |
| 8.5 | 2.66 | 2.17 | 2.64 | 0.29 | 5.15 | 4.21 | 5.08 | 0.10 | 1.989 | 1.210 | 104.27 | 23.5 |
| 8.6 | 2.26 | 2.13 | 2.25 | 0.16 | 5.15 | 4.23 | 5.15 | 0.06 | 1.942 | 1.248 | 108.78 | 23.9 |
| 8.7 | 2.06 | 2.14 | 2.02 | 0.22 | 5.04 | 4.18 | 5.04 | 0.02 | 1.905 | 1.247 | 110.00 | 23.7 |
| 8.8 | 1.98 | 2.18 | 1.94 | 0.23 | 5.10 | 4.29 | 5.02 | 0.02 | 1.904 | 1.261 | 112.47 | 24.0 |
| 8.9 | 1.60 | 2.18 | 1.77 | 0.30 | 5.21 | 4.41 | 5.07 | 0.05 | 1.881 | 1.302 | 117.42 | 24.8 |
| 9.0 | 1.29 | 2.08 | 1.62 | 0.32 | 4.88 | 4.67 | 4.99 | 0.10 | 1.843 | 1.316 | 120.01 | 25.0 |
| 9.1 | 1.39 | 1.79 | 1.65 | 0.36 | 4.74 | 4.78 | 5.11 | 0.20 | 1.837 | 1.328 | 122.46 | 25.2 |
| 9.2 | 1.30 | 1.58 | 1.24 | 0.26 | 4.81 | 4.87 | 5.35 | 0.32 | 1.813 | 1.382 | 128.89 | 26.2 |
| 9.3 | 1.16 | 1.22 | 0.88 | 0.18 | 4.69 | 4.80 | 5.09 | 0.32 | 1.741 | 1.396 | 131.54 | 26.4 |
| 9.4 | 1.29 | 1.12 | 0.84 | 0.14 | 4.74 | 4.59 | 4.93 | 0.35 | 1.726 | 1.377 | 131.18 | 26.0 |
| 9.5 | 1.05 | 1.13 | 0.80 | 0.04 | 4.93 | 4.57 | 4.91 | 0.38 | 1.717 | 1.398 | 134.63 | 26.4 |
| 9.6 | 0.87 | 1.06 | 0.62 | -0.06 | 4.91 | 4.65 | 5.08 | 0.35 | 1.703 | 1.432 | 139.36 | 27.2 |
| 9.7 | 0.60 | 0.82 | 0.18 | -0.17 | 4.97 | 4.74 | 4.92 | 0.26 | 1.649 | 1.479 | 145.38 | 28.3 |
| 9.8 | 0.38 | 0.59 | 0.13 | -0.12 | 4.75 | 4.61 | 4.58 | 0.11 | 1.586 | 1.466 | 145.60 | 28.2 |
| 9.9 | 0.33 | 0.49 | 0.20 | -0.07 | 4.70 | 4.51 | 4.60 | 0.14 | 1.574 | 1.462 | 146.72 | 28.2 |
| 10.0 | 0.20 | 0.40 | -0.08 | -0.09 | 4.63 | 4.47 | 4.68 | 0.08 | 1.544 | 1.487 | 150.71 | 28.9 |
| 10.1 | 0.13 | 0.21 | -0.31 | 0.01 | 4.65 | 4.42 | 4.38 | 0.09 | 1.499 | 1.496 | 153.09 | 29.4 |
| 10.2 | -0.12 | 0.09 | -0.30 | -0.03 | 4.66 | 4.25 | 4.23 | 0.16 | 1.461 | 1.499 | 154.97 | 29.6 |
| 10.3 | -0.36 | 0.14 | -0.36 | -0.05 | 4.51 | 4.13 | 4.08 | 0.14 | 1.424 | 1.490 | 155.59 | 29.7 |
| 10.4 | -0.51 | 0.08 | -0.34 | -0.04 | 4.37 | 4.19 | 4.02 | 0.19 | 1.404 | 1.493 | 157.33 | 29.9 |
| 10.5 | -0.64 | 0.06 | -0.41 | -0.15 | 4.21 | 4.08 | 3.99 | 0.20 | 1.374 | 1.490 | 158.59 | 30.1 |
| 10.6 | -0.75 | 0.08 | -0.51 | -0.20 | 4.04 | 4.35 | 3.96 | 0.10 | 1.368 | 1.505 | 161.72 | 30.7 |
| 10.7 | -0.82 | -0.35 | -0.66 | -0.18 | 3.89 | 4.47 | 3.87 | 0.04 | 1.325 | 1.538 | 166.80 | 31.9 |
| 10.8 | -0.92 | -0.69 | -0.70 | -0.15 | 3.74 | 4.34 | 3.73 | -0.01 | 1.273 | 1.546 | 169.21 | 32.7 |
| 10.9 | -0.91 | -1.03 | -0.75 | -0.10 | 3.54 | 4.12 | 3.76 | -0.02 | 1.227 | 1.550 | 171.22 | 33.3 |
| 11.0 | -0.92 | -1.21 | -1.04 | -0.08 | 3.52 | 3.68 | 3.69 | -0.01 | 1.167 | 1.555 | 173.37 | 34.4 |
| 11.1 | -1.04 | -1.04 | -1.19 | -0.08 | 3.39 | 3.37 | 3.37 | -0.02 | 1.109 | 1.523 | 171.30 | 34.5 |
| 11.2 | -1.07 | -1.01 | -1.14 | -0.05 | 3.25 | 3.36 | 3.14 | -0.04 | 1.084 | 1.499 | 170.21 | 34.3 |
| 11.3 | -1.13 | -1.09 | -1.11 | -0.02 | 3.16 | 3.25 | 3.04 | 0.01 | 1.055 | 1.491 | 170.82 | 34.5 |
| 11.4 | -1.22 | -1.18 | -1.16 | -0.08 | 2.94 | 3.11 | 2.91 | 0.00 | 1.008 | 1.483 | 171.37 | 35.3 |
| 11.5 | -1.10 | -1.21 | -1.14 | -0.02 | 2.76 | 2.87 | 2.77 | -0.05 | 0.969 | 1.445 | 168.47 | 35.0 |
| 11.6 | -1.08 | -1.13 | -1.13 | 0.03 | 2.77 | 2.72 | 2.67 | 0.03 | 0.956 | 1.424 | 167.44 | 34.7 |
| 11.7 | -1.16 | -1.11 | -1.12 | -0.05 | 2.68 | 2.61 | 2.55 | 0.11 | 0.927 | 1.411 | 167.28 | 35.0 |
| 11.8 | -1.23 | -1.03 | -1.12 | -0.13 | 2.54 | 2.50 | 2.47 | 0.04 | 0.900 | 1.392 | 166.48 | 35.1 |
| 12.0 | -1.09 | -1.00 | -1.05 | -0.04 | 2.24 | 2.41 | 2.25 | -0.05 | 0.860 | 1.337 | 162.62 | 34.5 |
| 12.5 | -1.05 | -1.13 | -1.02 | -0.06 | 1.94 | 2.09 | 1.87 | -0.05 | 0.765 | 1.286 | 162.89 | 35.8 |
| 13.0 | -0.99 | -0.96 | -0.88 | -0.01 | 1.67 | 1.55 | 1.55 | -0.07 | 0.673 | 1.180 | 155.50 | 35.8 |
| 13.5 | -0.84 | -0.72 | -0.73 | 0.01 | 1.32 | 1.31 | 1.37 | -0.08 | 0.622 | 1.073 | 146.85 | 34.3 |
| 14.0 | -0.66 | -0.57 | -0.53 | 0.04 | 1.15 | 1.26 | 1.24 | -0.05 | 0.618 | 0.983 | 139.52 | 31.1 |
| 14.5 | -0.60 | -0.65 | -0.61 | 0.04 | 0.99 | 1.11 | 1.05 | -0.03 | 0.547 | 0.958 | 140.85 | 33.9 |
| 15.0 | -0.48 | -0.52 | -0.46 | 0.03 | 0.81 | 0.84 | 0.83 | 0.01 | 0.486 | 0.850 | 129.25 | 33.7 |
| 15.5 | -0.36 | -0.40 | -0.38 | 0.04 | 0.70 | 0.75 | 0.76 | -0.01 | 0.473 | 0.778 | 122.19 | 31.8 |
| 16.0 | -0.23 | -0.28 | -0.29 | 0.02 | 0.61 | 0.65 | 0.63 | 0.01 | 0.456 | 0.691 | 112.01 | 29.8 |
| 16.5 | -0.16 | -0.21 | -0.18 | 0.02 | 0.58 | 0.58 | 0.56 | 0.00 | 0.457 | 0.626 | 104.69 | 27.3 |
| 17.0 | -0.11 | -0.16 | -0.11 | 0.01 | 0.50 | 0.50 | 0.49 | 0.01 | 0.438 | 0.565 | 97.31 | 26.6 |
| 17.5 | -0.03 | -0.08 | -0.04 | 0.03 | 0.43 | 0.44 | 0.44 | 0.01 | 0.444 | 0.495 | 87.81 | 23.8 |
| 18.0 | 0.03 | 0.00 | 0.04 | 0.00 | 0.41 | 0.37 | 0.39 | 0.02 | 0.454 | 0.429 | 78.22 | 21.0 |
| 18.5 | 0.08 | 0.07 | 0.09 | 0.01 | 0.35 | 0.34 | 0.35 | 0.01 | 0.469 | 0.370 | 69.35 | 18.3 |
| 19.0 | 0.15 | 0.13 | 0.15 | 0.01 | 0.31 | 0.31 | 0.32 | 0.02 | 0.493 | 0.318 | 61.26 | 15.4 |
| 19.5 | 0.19 | 0.18 | 0.21 | 0.00 | 0.28 | 0.28 | 0.29 | 0.01 | 0.516 | 0.273 | 54.04 | 13.0 |
| 20.0 | 0.25 | 0.23 | 0.25 | -0.01 | 0.28 | 0.26 | 0.29 | 0.01 | 0.553 | 0.251 | 50.89 | 10.6 |
| 20.5 | 0.27 | 0.28 | 0.26 | 0.00 | 0.26 | 0.24 | 0.27 | 0.01 | 0.565 | 0.225 | 46.73 | 9.6 |
| 21.0 | 0.30 | 0.33 | 0.30 | 0.00 | 0.23 | 0.24 | 0.22 | 0.01 | 0.590 | 0.196 | 41.71 | 8.1 |
| 21.5 | 0.34 | 0.32 | 0.34 | -0.01 | 0.21 | 0.23 | 0.21 | 0.01 | 0.604 | 0.179 | 38.99 | 7.2 |
| 22.0 | 0.37 | 0.36 | 0.38 | 0.00 | 0.19 | 0.20 | 0.19 | -0.01 | 0.628 | 0.154 | 34.34 | 6.1 |
| 22.5 | 0.40 | 0.39 | 0.41 | 0.00 | 0.18 | 0.18 | 0.18 | 0.00 | 0.645 | 0.141 | 32.09 | 5.3 |
| 23.0 | 0.42 | 0.41 | 0.43 | 0.00 | 0.17 | 0.17 | 0.16 | 0.00 | 0.663 | 0.127 | 29.53 | 4.7 |
| 23.5 | 0.44 | 0.44 | 0.45 | 0.00 | 0.16 | 0.15 | 0.16 | 0.00 | 0.677 | 0.116 | 27.66 | 4.2 |

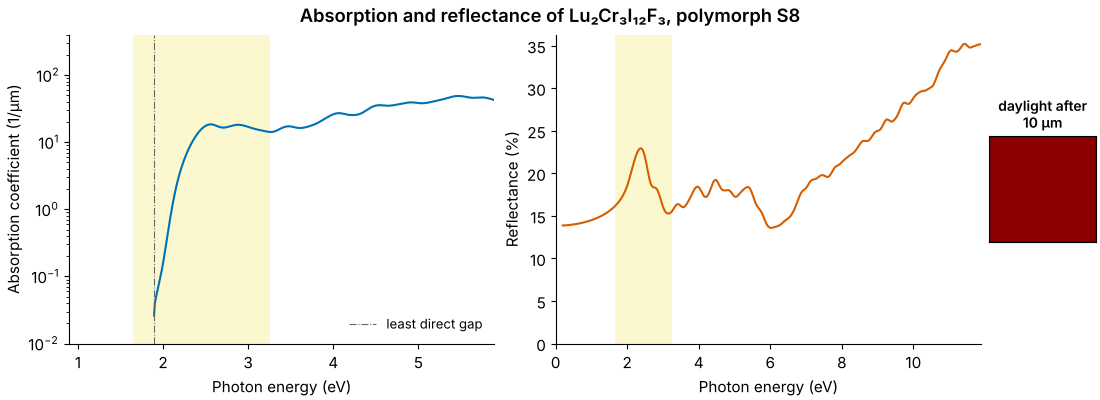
The absorption coefficient of the mean permittivity (left), and the reflectance face on as a mean over polarisations, smoothed by 0.05 eV (middle), moved up by 0.48 eV to HSE06's gap. Yellow marks the visible range. The square is the colour of daylight after 10 µm of the crystal, with no loss to reflection.

Daylight that has passed 10 µm of the crystal has the CIELAB coordinates L* 24, a* 65, b* 41, which is dark red. With no shift it has L* 0, a* 0, b* 0, which is black. Daylight and the eye are the CIE's standards, D65 and the observer of 1931.

These are the most prominent peaks of the mean ε₂ between bands below 12 eV, after smoothing by 0.1 eV. The shares are those of the transitions within 0.25 eV of each, by the shells on which they start and end.

| Energy (eV) | ε₂ | Largest shares |
| --- | --- | --- |
| 2.54 | 3.22 | I p → Cr d 59% and I p → I p 28% |
| 5.38 | 3.43 | I p → Cr d 43%, I p → Lu d 20% and Cr d → Cr d 10% |
| 9.18 | 4.92 | I p → I d 23%, I p → Lu d 19% and I p → I p 10% |

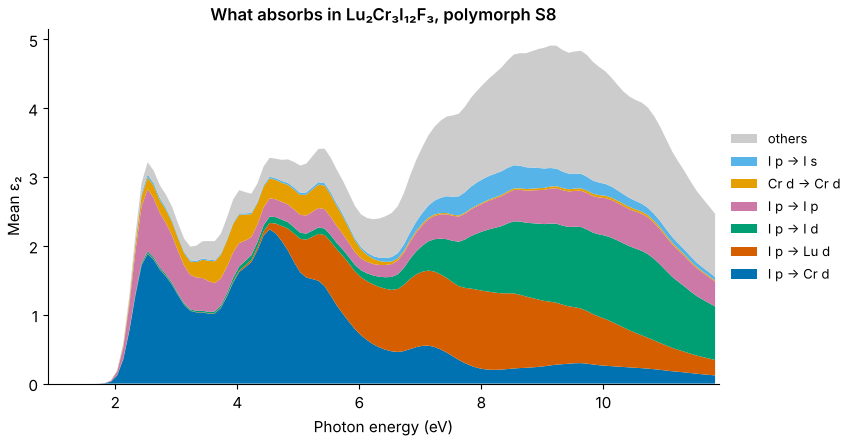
The mean ε₂, moved up by 0.48 eV to HSE06's gap, smoothed by 0.1 eV and split by the shells on which its transitions start and end. The shares are those at the coarser mesh's points, by the states' weights in the atoms' spheres.

#### Energy loss and films

A fast electron loses energy in proportion to −Im(1/ε), which peaks at a plasmon, where ε₁ passes through zero. A peak at which ε₁ stays far from zero comes from transitions between bands, and the main plasmon can lie above the range shown. Local fields, which are left out, move such peaks, and transitions above 30 eV count here only by their static part.

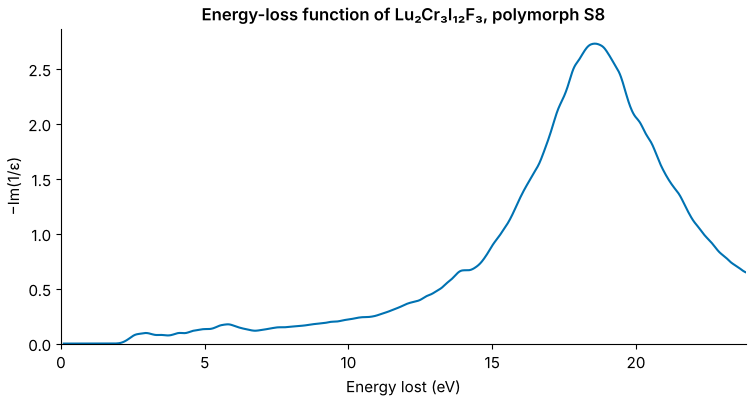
The loss function of the mean permittivity, as fast electrons would see it at small angles, moved up by 0.48 eV to HSE06's gap, smoothed by 0.1 eV.

| Peak (eV) | −Im(1/ε) | ε₁ there | ε₂ there |
| --- | --- | --- | --- |
| 18.58 | 2.73 | 0.09 | 0.34 |

A free-standing film of thickness d passes the share |(1 − r²) e^(iδ) / (1 − r² e^(2iδ))|² of the light, with r = (√ε − 1)/(√ε + 1) and δ = 2π √ε d/λ. The table gives it in %, for the mean permittivity.

| Wavelength (nm) | 50 nm | 200 nm | 1000 nm |
| --- | --- | --- | --- |
| 193 | 11.0 | 0.0 | 0.0 |
| 248 | 12.0 | 0.0 | 0.0 |
| 355 | 29.7 | 2.3 | 0.0 |
| 405 | 30.6 | 3.1 | 0.0 |
| 486 | 23.4 | 1.7 | 0.0 |
| 589 | 43.3 | 54.3 | 25.1 |
| 656 | 53.5 | 49.3 | 50.0 |
| 1064 | 76.4 | 85.0 | 74.0 |
| 1550 | 87.3 | 57.6 | 87.1 |
| 2500 | 94.7 | 62.3 | 73.4 |

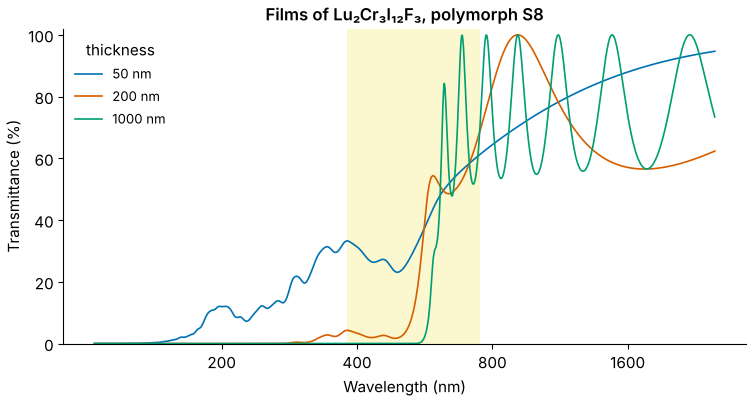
The transmittance of free-standing films of fine grains, with their interference fringes, moved up by 0.48 eV to HSE06's gap. Yellow marks the visible range.

#### Refractive index

Under the gap the principal indices are the roots of the tensor's eigenvalues, and the birefringence is the greatest less the least. The lattice's part, which lowers the index in the infrared, is left out.

| Wavelength (nm) | Least | Middle | Greatest | Mean | Birefringence |
| --- | --- | --- | --- | --- | --- |
| 1064 | 2.175 | 2.268 | 2.303 | 2.249 | 0.129 |
| 1550 | 2.145 | 2.231 | 2.262 | 2.213 | 0.117 |
| 2500 | 2.131 | 2.213 | 2.243 | 2.195 | 0.111 |
| 5000 | 2.125 | 2.205 | 2.234 | 2.188 | 0.109 |

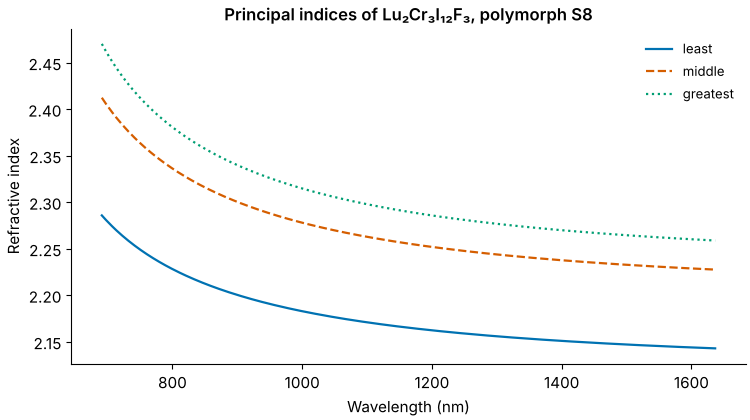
The three principal refractive indices where the crystal doesn't absorb by direct transitions, moved up by 0.48 eV to HSE06's gap. The lattice's part is left out.

Up to 1.42 eV the mean permittivity fits Sellmeier's form n² = 3.2643 + 1.5134 λ²/(λ² − 0.17752), with λ in µm, and misses by 2.2e-04 as a root mean square. From it come the group index, n − λ dn/dλ, and the dispersion of the group velocity, λ³/(2πc²) d²n/dλ². The lattice's part, which turns the dispersion negative in the infrared, is left out.

| Wavelength (nm) | Index | Group index | Dispersion (fs²/mm) |
| --- | --- | --- | --- |
| 1064 | 2.249 | 2.398 | 1028 |
| 1550 | 2.213 | 2.272 | 532 |
| 2500 | 2.196 | 2.217 | 285 |

#### As a solar absorber

A film of thickness d with a mirror behind it absorbs the share 1 − exp(−2αd) of each energy in the standard spectrum AM1.5G (ASTM G173, 1000 W/m²), which gives its short-circuit current J. Its dark current is taken as the emission of a perfect absorber with its gap of 1.8834 eV, without spin–orbit coupling, at 300 K: J₀ = 2πq (kT)³ (x² + 2x + 2) exp(−x)/(h³c²) = 3.42e-26 mA/cm², with q the electron's charge and x the gap over kT. So a weak edge lowers the current, and isn't allowed to raise the open-circuit voltage, V = kT ln(J/J₀ + 1)/q. The efficiency is the greatest power on the diode's curve, J × V × the fill factor, over the sunlight's. All the sunlight above the gap would give 17.4 mA/cm² and 25.3%, which is Shockley and Queisser's limit. Defects, reflection and transport are left out.

| Thickness (nm) | J (mA/cm²) | Share of the light above the gap (%) | V (V) | Fill factor | Efficiency (%) |
| --- | --- | --- | --- | --- | --- |
| 50 | 8.20 | 47 | 1.570 | 0.917 | 11.8 |
| 100 | 10.44 | 60 | 1.577 | 0.917 | 15.1 |
| 200 | 11.81 | 68 | 1.580 | 0.917 | 17.1 |
| 500 | 13.08 | 75 | 1.582 | 0.918 | 19.0 |
| 1000 | 13.93 | 80 | 1.584 | 0.918 | 20.2 |
| 2000 | 14.74 | 85 | 1.585 | 0.918 | 21.4 |
| 5000 | 15.79 | 91 | 1.587 | 0.918 | 23.0 |

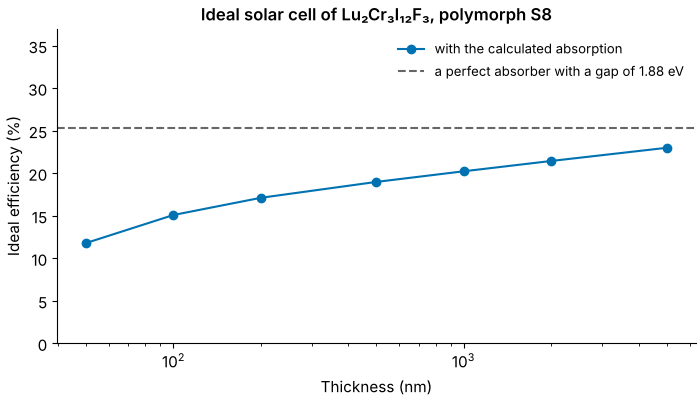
An ideal solar cell's efficiency against the film's thickness, with two passes of the light and a perfect absorber's dark current.

#### Error bars

Each value was found again from the coarser mesh's spectrum, and with the gap raised by its own error bar. Its error bar is the root of the sum of the two changes' squares. That covers the sampling of the Brillouin zone alone. The last column has each value with r²SCAN+rVV10+U's own gap, and so shows how much it hangs on the functional. Neither covers excitons, local fields or the lattice's motion.

|  | Finer mesh | Coarser mesh | Gap raised by its error bar | ± | With no shift |
| --- | --- | --- | --- | --- | --- |
| Mean electronic permittivity after the shift | 4.777 | 4.847 | 4.746 | 0.077 | 5.166 |
| Least principal permittivity | 4.505 | 4.564 | 4.478 | 0.065 | 4.839 |
| Greatest principal permittivity | 4.977 | 5.053 | 4.942 | 0.083 | 5.407 |
| Mean index at 1064 nm | 2.2486 | 2.2657 | 2.2386 | 0.0198 | 2.3847 |
| Birefringence at 1064 nm without local fields | 0.1285 | 0.1267 | 0.1261 | 0.0031 | 0.1678 |
| Energy at which absorption first reaches 1 per µm (eV) | 2.102 | 2.063 | 2.145 | 0.058 | 1.639 |
| Absorption 0.5 eV above the least direct gap (1/µm) | 12.85 | 16.69 | 13.10 | 3.85 | 10.16 |
| Absorption 1 eV above the least direct gap (1/µm) | 18.16 | 15.02 | 18.47 | 3.16 | 14.94 |
| Ideal solar efficiency of a 500 nm film (%) | 18.98 | 20.19 | 18.24 | 1.42 | 25.62 |
| Ideal solar efficiency of a 2 µm film (%) | 21.44 | 22.81 | 20.63 | 1.59 | 28.41 |
| Solar limit of a perfect absorber with the same gap (%) | 25.34 | 25.34 | 24.39 | 0.96 | 33.37 |
| Reflectance at 589 nm (%) | 20.02 | 20.50 | 19.26 | 0.90 | 20.32 |

The error bar of HSE06's gaps is the 0.0452 eV between its two meshes, and covers the mesh alone.

#### Limits

The shift rests on HSE06. Another hybrid can give another gap, which the error bars don't cover.

Local fields differ between the axes, so they can change the birefringence by far more than its error bar here. A self-consistent response to a field includes them, and this spectrum doesn't.

Gaussians at a few k-points give the absorption just above the edge as separate bumps, and what they spill under the least direct gap is cut from ε₂ but kept in ε₁. So the onset and any thin film's efficiency are rough.

Transitions within an open shell (d–d or f–f), which are weak but can set a crystal's colour, aren't described by independent electrons. Nor are the multiplets and the pull of a hole left in such a shell, so an edge that starts on one is rough.

The search for the band edges of S8 (Cm) left out the spectrum's 2×1×1 mesh, which has a lower conduction bottom. These are VASP's levels there in r²SCAN+rVV10+U.

```
 spin component 1
 k-point     2 :       0.5000    0.0000    0.0000
  band No.  band energies     occupation
    205       1.5715      1.00000
    206       1.7405      1.00000
    207       3.1620      0.00000
    208       3.2233      0.00000
```





Further known sources of error: the limited number of empty bands; a numerical error that none of the above covers.

## Carrier masses of Lu2Cr3I12F3 (S8)

The bands are VASP's, in r²SCAN, with a Hubbard U where the polymorph has one.

The values are those of state S8, which stands for the polymorph.

### The bands

The cell, in Å, is the one relaxed in r²SCAN+rVV10, with 40 atoms. Tensors below are in its Cartesian frame, directions in square brackets are the nearest short multiples of its vectors, within 8°, and k-points are fractions of its reciprocal vectors.

```
    0.5658     0.0000    -8.1287
    0.0000   -11.8837     0.0000
  -14.3682     5.9419     0.0046
```

The density was found in r²SCAN+U without spin–orbit coupling, in VASP, with plane waves to 500 eV on a 3×3×3 mesh. rVV10, which serves the forces, is left out. U − J is 2 eV on Cr d, as fixed by matching HSE06's moment in this compound. The moments were started parallel, as in the lowest of the calculated orders that fit this cell, and the cell ended with 18.0 μB. That state is kept at every temperature. That parts the two spins' edges by 164 meV for holes and over 1.2 eV for electrons. Once heat disorders the moments both spins would count alike, which can double a band's effective density of states and add up to (k/e) ln 2 to the size of its Seebeck coefficient.

VASP printed these iterations, with the energy, its change and the residuals:

```
       N       E                     dE             d eps       ncg     rms          rms(c)
DAV:   1     0.611710465302E+04    0.61171E+04   -0.13106E+05 17220   0.284E+03
DAV:   2     0.142281421207E+04   -0.46943E+04   -0.40945E+04 14430   0.121E+03
DAV:   3    -0.494051686890E+03   -0.19169E+04   -0.17735E+04 17895   0.561E+02
DAV:   4    -0.960281729338E+03   -0.46623E+03   -0.45062E+03 19740   0.279E+02
DAV:   5    -0.101173098697E+04   -0.51449E+02   -0.49986E+02 19845   0.101E+02
DAV:   6    -0.101828171569E+04   -0.65507E+01   -0.63621E+01 20370   0.367E+01    0.489E+01
DAV:   7    -0.910534566072E+03    0.10775E+03   -0.12063E+02 17955   0.739E+01    0.289E+01
DAV:   8    -0.913109098835E+03   -0.25745E+01   -0.26371E+01 19245   0.322E+01    0.222E+01
DAV:   9    -0.914394351398E+03   -0.12853E+01   -0.86146E+00 19920   0.229E+01    0.132E+01
DAV:  10    -0.914787315556E+03   -0.39296E+00   -0.57249E+00 19440   0.171E+01    0.700E+00
DAV:  11    -0.915047180763E+03   -0.25987E+00   -0.20569E+00 17100   0.116E+01    0.434E+00
DAV:  12    -0.915042652976E+03    0.45278E-02   -0.17992E+00 18060   0.110E+01    0.194E+00
DAV:  13    -0.915085572665E+03   -0.42920E-01   -0.49150E-01 17400   0.524E+00    0.126E+00
DAV:  14    -0.915089000182E+03   -0.34275E-02   -0.13392E-01 19470   0.183E+00    0.105E+00
DAV:  15    -0.915091077433E+03   -0.20773E-02   -0.53329E-02 18870   0.144E+00    0.600E-01
DAV:  16    -0.915094174428E+03   -0.30970E-02   -0.26850E-02 18750   0.712E-01    0.351E-01
DAV:  17    -0.915094235415E+03   -0.60987E-04   -0.84851E-03 15855   0.440E-01    0.280E-01
DAV:  18    -0.915093902555E+03    0.33286E-03   -0.24500E-03 12975   0.373E-01    0.187E-01
DAV:  19    -0.915093509545E+03    0.39301E-03   -0.15260E-03 16125   0.315E-01    0.777E-02
DAV:  20    -0.915093556821E+03   -0.47276E-04   -0.97583E-04 14610   0.193E-01    0.522E-02
DAV:  21    -0.915093579521E+03   -0.22700E-04   -0.43772E-04 10080   0.121E-01    0.390E-02
DAV:  22    -0.915093606332E+03   -0.26811E-04   -0.47746E-05  7830   0.882E-02    0.278E-02
DAV:  23    -0.915093625939E+03   -0.19607E-04   -0.17471E-04  9105   0.136E-01    0.173E-02
DAV:  24    -0.915093622626E+03    0.33132E-05   -0.86480E-05  7140   0.841E-02    0.118E-02
DAV:  25    -0.915093619659E+03    0.29670E-05   -0.37109E-05  6900   0.617E-02
   1 F= -.91509362E+03 E0= -.91509362E+03  d E =-.991056E-55  mag=    18.0000
```

Transport needs the bands' slopes within a few kT of each edge, which a uniform mesh smooths over where a valley is narrow. So the levels were found on a 6×4×4 mesh, and its spacing was then halved, up to three times, wherever a band bends sharply near an edge. That gave 92 distinct k-points, 34 of them on the uniform mesh. 43 valence and 12 conduction levels come within 1.2 eV of the edges, and BoltzTraP2 fitted each by a Fourier series that reaches 106 Å in real space. The density, the levels and the fit took 15642 s on 60 CPUs (AMD EPYC).

These are the levels in eV that VASP returned at those k-points, beginning with the nearest to either edge. V1 is the highest valence level and C1 the lowest conduction level.

| k | V3 | V2 | V1 | C1 | C2 | C3 |
| --- | --- | --- | --- | --- | --- | --- |
| (0.5, 0, 0.5) | 1.5814 | 1.6190 | 1.7467 | 3.1704 | 3.2173 | 3.2636 |
| (0, 0, 0.5) | 1.6654 | 1.7637 | 1.8293 | 3.2507 | 3.3095 | 3.4527 |
| (0, 0, 0.375) | 1.6649 | 1.7671 | 1.8290 | 3.2574 | 3.3123 | 3.4474 |
| (0, 0, 0.25) | 1.6635 | 1.7748 | 1.8281 | 3.2763 | 3.3204 | 3.4334 |
| (0.5, 0, 0.375) | 1.5812 | 1.6210 | 1.7469 | 3.1720 | 3.2202 | 3.2641 |
| (0, 0, 0.125) | 1.6629 | 1.7820 | 1.8269 | 3.3017 | 3.3314 | 3.4165 |
| (0, 0, 0) | 1.6639 | 1.7849 | 1.8263 | 3.3166 | 3.3376 | 3.4079 |
| (0.5, 0, 0.25) | 1.5807 | 1.6255 | 1.7474 | 3.1755 | 3.2276 | 3.2653 |
| (0.5, 0.125, 0.375) | 1.5821 | 1.5993 | 1.7134 | 3.1766 | 3.2191 | 3.2652 |
| (0.5, 0, 0.125) | 1.5800 | 1.6299 | 1.7479 | 3.1785 | 3.2358 | 3.2666 |
| (0.5, 0.125, 0.25) | 1.5858 | 1.5971 | 1.7140 | 3.1790 | 3.2245 | 3.2662 |
| (0.5, 0, 0) | 1.5796 | 1.6317 | 1.7482 | 3.1796 | 3.2393 | 3.2671 |
| (0.5, 0.125, 0.125) | 1.5910 | 1.5945 | 1.7150 | 3.1818 | 3.2327 | 3.2677 |
| (0.5, 0.125, 0) | 1.5928 | 1.5947 | 1.7157 | 3.1836 | 3.2388 | 3.2689 |
| (0, 0.125, 0.375) | 1.6489 | 1.7297 | 1.8126 | 3.2540 | 3.3155 | 3.4470 |
| (0, 0.125, 0.25) | 1.6476 | 1.7345 | 1.8119 | 3.2663 | 3.3219 | 3.4370 |
| (0, 0.125, 0.125) | 1.6452 | 1.7391 | 1.8107 | 3.2882 | 3.3331 | 3.4195 |
| (0.417, 0, 0.5) | 1.5845 | 1.6195 | 1.7479 | 3.1898 | 3.2321 | 3.2878 |
| (0, 0.125, 0) | 1.6429 | 1.7407 | 1.8097 | 3.3112 | 3.3419 | 3.4045 |
| (0.417, 0, −0.375) | 1.5871 | 1.6207 | 1.7473 | 3.1911 | 3.2357 | 3.2874 |
| (0.083, 0, 0.375) | 1.6462 | 1.7618 | 1.8081 | 3.2629 | 3.3129 | 3.4439 |
| (0.5, 0.25, 0.25) | 1.5118 | 1.6032 | 1.6335 | 3.1918 | 3.2254 | 3.2704 |
| (0.083, 0, 0.5) | 1.6447 | 1.7594 | 1.8080 | 3.2597 | 3.3144 | 3.4462 |
| (0.417, 0, 0.375) | 1.5806 | 1.6228 | 1.7492 | 3.1920 | 3.2339 | 3.2894 |
| (0.083, 0, 0.25) | 1.6514 | 1.7686 | 1.8075 | 3.2786 | 3.3183 | 3.4361 |
| (0.083, 0, −0.375) | 1.6442 | 1.7632 | 1.8072 | 3.2697 | 3.3223 | 3.4406 |
| (0.083, 0, 0.125) | 1.6589 | 1.7757 | 1.8061 | 3.3026 | 3.3298 | 3.4236 |
| (0.083, 0, −0.25) | 1.6469 | 1.7708 | 1.8059 | 3.2912 | 3.3350 | 3.4253 |
| (0.417, 0, −0.25) | 1.5868 | 1.6256 | 1.7480 | 3.1945 | 3.2433 | 3.2884 |
| (0.5, 0.25, 0) | 1.5137 | 1.5972 | 1.6365 | 3.1948 | 3.2388 | 3.2744 |
| (0.083, 0, 0) | 1.6614 | 1.7795 | 1.8047 | 3.3233 | 3.3433 | 3.4108 |
| (0.083, 0, −0.125) | 1.6560 | 1.7776 | 1.8047 | 3.3166 | 3.3463 | 3.4101 |
| (0.417, 0, 0.25) | 1.5779 | 1.6283 | 1.7506 | 3.1958 | 3.2404 | 3.2915 |
| (0.417, 0.125, 0.5) | 1.5826 | 1.6014 | 1.7144 | 3.1958 | 3.2347 | 3.2880 |
| (0.417, 0, −0.125) | 1.5838 | 1.6310 | 1.7494 | 3.1976 | 3.2508 | 3.2906 |
| (0.417, 0.125, −0.375) | 1.5857 | 1.5993 | 1.7146 | 3.1978 | 3.2409 | 3.2882 |
| (0.417, 0, 0.125) | 1.5777 | 1.6327 | 1.7512 | 3.1985 | 3.2486 | 3.2930 |
| (0.417, 0.125, 0.25) | 1.5881 | 1.6004 | 1.7166 | 3.1990 | 3.2380 | 3.2915 |
| (0.417, 0, 0) | 1.5801 | 1.6339 | 1.7507 | 3.1991 | 3.2532 | 3.2927 |
| (0.417, 0.125, −0.25) | 1.5912 | 1.5965 | 1.7159 | 3.2007 | 3.2491 | 3.2899 |
| (0.417, 0.125, 0.125) | 1.5931 | 1.5976 | 1.7177 | 3.2018 | 3.2460 | 3.2935 |
| (0.417, 0.125, −0.125) | 1.5945 | 1.5955 | 1.7173 | 3.2027 | 3.2543 | 3.2924 |
| (0.417, 0.125, 0) | 1.5950 | 1.5962 | 1.7180 | 3.2032 | 3.2530 | 3.2941 |
| (0.083, 0.125, 0.375) | 1.6267 | 1.7256 | 1.7914 | 3.2611 | 3.3187 | 3.4445 |
| (0.083, 0.125, −0.375) | 1.6242 | 1.7307 | 1.7902 | 3.2790 | 3.3345 | 3.4310 |
| (0.083, 0.125, 0.125) | 1.6248 | 1.7349 | 1.7893 | 3.2893 | 3.3318 | 3.4263 |
| (0.083, 0.125, −0.125) | 1.6184 | 1.7376 | 1.7878 | 3.3226 | 3.3518 | 3.4031 |
| (0.167, 0, 0) | 1.6553 | 1.7347 | 1.7772 | 3.3410 | 3.3541 | 3.3920 |
| (0.167, 0, 0.25) | 1.6439 | 1.7296 | 1.7754 | 3.2966 | 3.3249 | 3.3966 |
| (0.5, 0.5, 0.25) | 1.4987 | 1.5429 | 1.5954 | 3.2282 | 3.2421 | 3.2572 |
| (0.5, 0.5, 0) | 1.5047 | 1.5427 | 1.5962 | 3.2285 | 3.2432 | 3.2567 |
| (0.167, 0, −0.25) | 1.6390 | 1.7373 | 1.7691 | 3.3200 | 3.3493 | 3.4016 |
| (0, 0.25, 0.25) | 1.6104 | 1.6513 | 1.7679 | 3.2631 | 3.3304 | 3.4331 |
| (0.167, 0, 0.5) | 1.6257 | 1.7310 | 1.7678 | 3.2843 | 3.3219 | 3.3995 |
| (0.25, 0, 0.125) | 1.6458 | 1.6483 | 1.7666 | 3.3210 | 3.3387 | 3.3426 |
| (0.25, 0, 0) | 1.6475 | 1.6508 | 1.7665 | 3.3224 | 3.3502 | 3.3633 |
| (0, 0.25, 0) | 1.6076 | 1.6458 | 1.7653 | 3.2972 | 3.3519 | 3.4017 |
| (0.25, 0, 0.25) | 1.6384 | 1.6477 | 1.7641 | 3.3124 | 3.3253 | 3.3329 |
| (0.25, 0, −0.125) | 1.6426 | 1.6541 | 1.7635 | 3.3202 | 3.3535 | 3.3726 |
| (0.25, 0, 0.375) | 1.6287 | 1.6498 | 1.7599 | 3.3042 | 3.3164 | 3.3319 |
| (0.25, 0, −0.25) | 1.6334 | 1.6567 | 1.7593 | 3.3155 | 3.3448 | 3.3543 |
| (0.333, 0, 0.125) | 1.5866 | 1.6385 | 1.7579 | 3.2520 | 3.2893 | 3.3611 |
| (0.333, 0, 0.5) | 1.5988 | 1.6207 | 1.7513 | 3.2423 | 3.2737 | 3.3526 |
| (0.333, 0, 0) | 1.5907 | 1.6397 | 1.7574 | 3.2521 | 3.2956 | 3.3583 |
| (0.333, 0, 0.25) | 1.5866 | 1.6329 | 1.7564 | 3.2493 | 3.2800 | 3.3565 |
| (0.333, 0, −0.375) | 1.6029 | 1.6220 | 1.7506 | 3.2436 | 3.2781 | 3.3519 |
| (0.333, 0, −0.125) | 1.5967 | 1.6358 | 1.7551 | 3.2503 | 3.2941 | 3.3542 |
| (0.333, 0, 0.375) | 1.5918 | 1.6255 | 1.7537 | 3.2449 | 3.2742 | 3.3503 |
| (0.333, 0, −0.25) | 1.6018 | 1.6285 | 1.7523 | 3.2471 | 3.2863 | 3.3519 |
| (0.333, 0.125, −0.375) | 1.5873 | 1.6100 | 1.7181 | 3.2499 | 3.2840 | 3.3477 |
| (0.333, 0.125, 0.25) | 1.5925 | 1.6071 | 1.7221 | 3.2519 | 3.2781 | 3.3528 |
| (0.333, 0.125, −0.25) | 1.5933 | 1.6065 | 1.7200 | 3.2528 | 3.2932 | 3.3488 |
| (0.333, 0.125, 0.125) | 1.5973 | 1.6054 | 1.7235 | 3.2547 | 3.2871 | 3.3572 |
| (0.333, 0.125, −0.125) | 1.5984 | 1.6032 | 1.7223 | 3.2550 | 3.2985 | 3.3522 |
| (0.333, 0.125, 0) | 1.5998 | 1.6031 | 1.7236 | 3.2558 | 3.2959 | 3.3567 |
| (0.333, 0.25, 0.5) | 1.5320 | 1.6074 | 1.6448 | 3.2598 | 3.2877 | 3.3381 |
| (0.333, 0.25, 0.25) | 1.5320 | 1.6086 | 1.6482 | 3.2602 | 3.2839 | 3.3471 |
| (0.333, 0.25, −0.25) | 1.5236 | 1.6032 | 1.6421 | 3.2635 | 3.3049 | 3.3369 |
| (0.333, 0.25, 0) | 1.5197 | 1.6086 | 1.6422 | 3.2636 | 3.3007 | 3.3475 |
| (0.25, 0.125, 0) | 1.6045 | 1.6393 | 1.7314 | 3.3225 | 3.3432 | 3.3626 |
| (0.25, 0.125, 0.25) | 1.5979 | 1.6356 | 1.7301 | 3.3073 | 3.3196 | 3.3454 |
| (0.25, 0.125, −0.25) | 1.5972 | 1.6474 | 1.7266 | 3.3194 | 3.3457 | 3.3719 |
| (0, 0.5, 0) | 1.6006 | 1.6454 | 1.6657 | 3.2785 | 3.3606 | 3.3979 |
| (0, 0.5, 0.25) | 1.5988 | 1.6463 | 1.6656 | 3.2828 | 3.3422 | 3.4179 |
| (0.333, 0.5, 0.25) | 1.5037 | 1.5783 | 1.5931 | 3.2854 | 3.2996 | 3.3219 |
| (0.333, 0.5, 0) | 1.5114 | 1.5752 | 1.5949 | 3.2855 | 3.2996 | 3.3223 |
| (0.167, 0.25, 0.25) | 1.6024 | 1.6366 | 1.6995 | 3.2858 | 3.3449 | 3.4118 |
| (0.167, 0.25, 0.5) | 1.5985 | 1.6352 | 1.6989 | 3.2921 | 3.3573 | 3.4126 |
| (0.167, 0.5, 0) | 1.5642 | 1.6061 | 1.6193 | 3.2963 | 3.3676 | 3.4097 |
| (0.167, 0.5, 0.25) | 1.5525 | 1.6083 | 1.6204 | 3.2984 | 3.3638 | 3.4118 |
| (0.167, 0.25, −0.25) | 1.5817 | 1.6393 | 1.6930 | 3.3254 | 3.3675 | 3.4117 |
| (0.167, 0.25, 0) | 1.5955 | 1.6384 | 1.6923 | 3.3102 | 3.3630 | 3.4030 |

BoltzTraP2 returned 1.8293 eV for the valence band's top and 3.1706 eV for the conduction band's bottom. Their difference is a gap of 1.341 eV, against 1.341 eV in the run that relaxed the cell, which had rVV10 and other settings, and no Hubbard term. The gap is left as it is, with no hybrid's correction.

A series can swing between its points, so 40 further k-points beside the edges were calculated and kept out of the fit:

| k | V1 calculated | V1 fitted | C1 calculated | C1 fitted |
| --- | --- | --- | --- | --- |
| (0.012, −0.007, 0.018) | 1.8258 | 1.8257 | 3.3163 | 3.3163 |
| (0.009, 0.039, −0.068) | 1.8244 | 1.8243 | 3.3144 | 3.3144 |
| (−0.032, 0.024, 0.046) | 1.8224 | 1.8218 | 3.3156 | 3.3153 |
| (−0.059, 0.102, −0.159) | 1.8044 | 1.8040 | 3.3032 | 3.3037 |
| (0.012, −0.007, 0.268) | 1.8277 | 1.8277 | 3.2730 | 3.2731 |
| (0.009, 0.039, 0.182) | 1.8257 | 1.8256 | 3.2851 | 3.2850 |
| (−0.032, 0.024, 0.296) | 1.8246 | 1.8245 | 3.2694 | 3.2690 |
| (−0.059, 0.102, 0.091) | 1.8045 | 1.8040 | 3.3065 | 3.3075 |
| (0.012, −0.007, −0.482) | 1.8288 | 1.8288 | 3.2511 | 3.2510 |
| (0.009, 0.039, 0.432) | 1.8274 | 1.8272 | 3.2518 | 3.2518 |
| (−0.032, 0.024, −0.454) | 1.8254 | 1.8252 | 3.2530 | 3.2530 |
| (−0.059, 0.102, 0.341) | 1.8068 | 1.8067 | 3.2629 | 3.2625 |
| (0.178, −0.007, 0.018) | 1.7756 | 1.7749 | 3.3418 | 3.3410 |
| (0.175, 0.039, −0.068) | 1.7711 | 1.7717 | 3.3480 | 3.3432 |
| (0.135, 0.024, 0.046) | 1.7830 | 1.7856 | 3.3236 | 3.3271 |
| (0.108, 0.102, −0.159) | 1.7795 | 1.7824 | 3.3246 | 3.3255 |
| (0.178, −0.007, 0.268) | 1.7726 | 1.7722 | 3.2983 | 3.2997 |
| (0.175, 0.039, 0.182) | 1.7717 | 1.7717 | 3.3062 | 3.3085 |
| (0.135, 0.024, 0.296) | 1.7824 | 1.7849 | 3.2804 | 3.2800 |
| (0.108, 0.102, 0.091) | 1.7816 | 1.7839 | 3.3012 | 3.3031 |
| (−0.488, −0.007, 0.018) | 1.7481 | 1.7481 | 3.1800 | 3.1800 |
| (−0.491, 0.039, −0.068) | 1.7449 | 1.7452 | 3.1801 | 3.1802 |
| (0.468, 0.024, 0.046) | 1.7474 | 1.7476 | 3.1825 | 3.1828 |
| (0.441, 0.102, −0.159) | 1.7265 | 1.7269 | 3.1912 | 3.1916 |
| (−0.488, −0.007, 0.268) | 1.7470 | 1.7471 | 3.1754 | 3.1754 |
| (−0.491, 0.039, 0.182) | 1.7441 | 1.7444 | 3.1775 | 3.1775 |
| (0.468, 0.024, 0.296) | 1.7466 | 1.7467 | 3.1772 | 3.1775 |
| (0.441, 0.102, 0.091) | 1.7274 | 1.7277 | 3.1914 | 3.1918 |
| (−0.488, −0.007, −0.482) | 1.7466 | 1.7466 | 3.1708 | 3.1709 |
| (−0.491, 0.039, 0.432) | 1.7432 | 1.7436 | 3.1714 | 3.1715 |
| (0.468, 0.024, −0.454) | 1.7454 | 1.7456 | 3.1738 | 3.1739 |
| (0.441, 0.102, 0.341) | 1.7255 | 1.7255 | 3.1856 | 3.1858 |
| (−0.488, 0.243, 0.018) | 1.6413 | 1.6407 | 3.1941 | 3.1940 |
| (−0.491, 0.289, −0.068) | 1.6156 | 1.6178 | 3.2002 | 3.2015 |
| (0.468, 0.274, 0.046) | 1.6200 | 1.6248 | 3.2001 | 3.2015 |
| (0.441, 0.352, −0.159) | 1.6035 | 1.6001 | 3.2184 | 3.2226 |
| (−0.488, 0.243, 0.268) | 1.6385 | 1.6377 | 3.1910 | 3.1909 |
| (−0.491, 0.289, 0.182) | 1.6129 | 1.6156 | 3.1979 | 3.1995 |
| (0.468, 0.274, 0.296) | 1.6171 | 1.6225 | 3.1976 | 3.1991 |
| (0.441, 0.352, 0.091) | 1.6023 | 1.6013 | 3.2167 | 3.2224 |

Over all the bands, weighted by how near each level is to its edge, the root mean square miss is 2.0 meV. The series doesn't overshoot the calculated edges.

### Valleys and band edges

A valley is a minimum of a band's distance from the gap. Minima with a barrier of under 15 meV between them count as one valley, which is placed at a point of symmetry if it holds one, and its depth is that of its lowest point. These lie within 0.3 eV of their edge. Copies are those that symmetry makes, less any that are joined in that way, and more copies or bands hold more carriers at the same energy. Each band here holds one electron to a cell, since the two spins are counted apart.

| Carriers | k | Depth (eV) | Copies | Bands |
| --- | --- | --- | --- | --- |
| holes | (0, 0, 0.5) | 0.000 | 1 | 1 |
| holes | (0, 0, 0) | 0.044 | 1 | 1 |
| holes | (0, 0, 0.5) | 0.164 | 1 | 1 |
| holes | (0, 0, 0) | 0.171 | 1 | 1 |
| holes | (0, 0.25, 0.306) | 0.229 | 2 | 1 |
| electrons | (0.5, 0, 0.5) | 0.000 | 1 | 1 |
| electrons | (0.5, 0, 0.5) | 0.047 | 1 | 1 |
| electrons | (0, 0, 0.5) | 0.080 | 1 | 1 |
| electrons | (0.5, 0.5, 0) | 0.086 | 1 | 1 |
| electrons | (0.5, 0.5, 0) | 0.138 | 1 | 1 |
| electrons | (0.5, 0.5, 0) | 0.197 | 1 | 1 |
| electrons | (0.5, 0.5, 0) | 0.240 | 1 | 1 |
| electrons | (0.5, 0.5, 0) | 0.269 | 1 | 1 |

The highest valence band is 0.24 eV wide among the calculated points, and the lowest conduction band 0.17 eV.

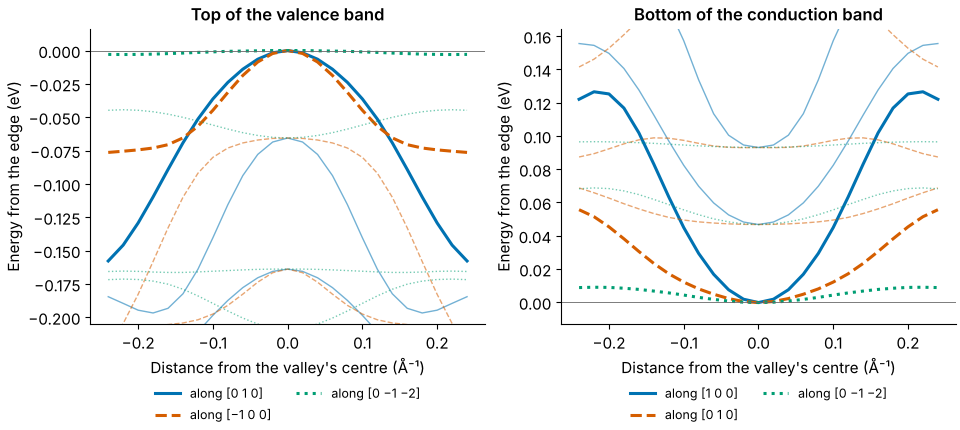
The interpolated bands of Lu2Cr3I12F3 (S8) near each edge, in r²SCAN+U, along the three principal axes of that side's conductivity. Thick lines are the band at the edge, and thin ones any of the next three that come into view. The two panels have their own scales.

The band at the holes' edge, in eV from that edge, through k = (0, 0, 0.5):

| Distance (Å⁻¹) | Along [0 1 0] | Along [−1 0 0] | Along [0 −1 −2] |
| --- | --- | --- | --- |
| −0.24 | −0.1578 | −0.0764 | −0.0029 |
| −0.22 | −0.1459 | −0.0755 | −0.0030 |
| −0.20 | −0.1293 | −0.0745 | −0.0029 |
| −0.18 | −0.1098 | −0.0731 | −0.0027 |
| −0.16 | −0.0892 | −0.0706 | −0.0023 |
| −0.14 | −0.0692 | −0.0655 | −0.0019 |
| −0.12 | −0.0514 | −0.0568 | −0.0014 |
| −0.10 | −0.0363 | −0.0448 | −0.0010 |
| −0.08 | −0.0239 | −0.0314 | −0.0006 |
| −0.06 | −0.0140 | −0.0187 | −0.0004 |
| −0.04 | −0.0065 | −0.0086 | −0.0002 |
| −0.02 | −0.0017 | −0.0022 | 0.0000 |
| 0.00 | 0.0000 | 0.0000 | 0.0000 |
| 0.02 | −0.0017 | −0.0022 | 0.0000 |
| 0.04 | −0.0065 | −0.0086 | −0.0002 |
| 0.06 | −0.0140 | −0.0187 | −0.0004 |
| 0.08 | −0.0239 | −0.0314 | −0.0006 |
| 0.10 | −0.0363 | −0.0448 | −0.0010 |
| 0.12 | −0.0514 | −0.0568 | −0.0014 |
| 0.14 | −0.0692 | −0.0655 | −0.0019 |
| 0.16 | −0.0892 | −0.0706 | −0.0023 |
| 0.18 | −0.1098 | −0.0731 | −0.0027 |
| 0.20 | −0.1293 | −0.0745 | −0.0029 |
| 0.22 | −0.1459 | −0.0755 | −0.0030 |
| 0.24 | −0.1578 | −0.0764 | −0.0029 |

Its rise is its mean move away from the gap at ±0.04 Å⁻¹, and a parabola has m/mₑ = 3.81 eV Å² × k² over that rise. These masses are the fitted series' at this one point, and the next section's average over all the warm carriers.

| Along | Rise (meV) | Mass (mₑ) |
| --- | --- | --- |
| [0 1 0] | 6.50 | 0.94 |
| [−1 0 0] | 8.60 | 0.71 |
| [0 −1 −2] | 0.20 | flat |

The band at the electrons' edge, in eV from that edge, through k = (0.5, 0, 0.5):

| Distance (Å⁻¹) | Along [1 0 0] | Along [0 1 0] | Along [0 −1 −2] |
| --- | --- | --- | --- |
| −0.24 | 0.1220 | 0.0556 | 0.0088 |
| −0.22 | 0.1265 | 0.0514 | 0.0090 |
| −0.20 | 0.1252 | 0.0453 | 0.0089 |
| −0.18 | 0.1167 | 0.0381 | 0.0084 |
| −0.16 | 0.1018 | 0.0305 | 0.0077 |
| −0.14 | 0.0830 | 0.0233 | 0.0067 |
| −0.12 | 0.0633 | 0.0171 | 0.0056 |
| −0.10 | 0.0449 | 0.0121 | 0.0043 |
| −0.08 | 0.0293 | 0.0080 | 0.0029 |
| −0.06 | 0.0168 | 0.0048 | 0.0017 |
| −0.04 | 0.0075 | 0.0022 | 0.0007 |
| −0.02 | 0.0018 | 0.0004 | 0.0000 |
| 0.00 | −0.0002 | −0.0002 | −0.0002 |
| 0.02 | 0.0018 | 0.0004 | 0.0000 |
| 0.04 | 0.0075 | 0.0022 | 0.0007 |
| 0.06 | 0.0168 | 0.0048 | 0.0017 |
| 0.08 | 0.0293 | 0.0080 | 0.0029 |
| 0.10 | 0.0449 | 0.0121 | 0.0043 |
| 0.12 | 0.0633 | 0.0171 | 0.0056 |
| 0.14 | 0.0830 | 0.0233 | 0.0067 |
| 0.16 | 0.1018 | 0.0305 | 0.0077 |
| 0.18 | 0.1167 | 0.0381 | 0.0084 |
| 0.20 | 0.1252 | 0.0453 | 0.0089 |
| 0.22 | 0.1265 | 0.0514 | 0.0090 |
| 0.24 | 0.1220 | 0.0556 | 0.0088 |

Its rises and masses are found in the same way. A rise that is smaller than the fit's miss gives only a rough mass.

| Along | Rise (meV) | Mass (mₑ) |
| --- | --- | --- |
| [1 0 0] | 7.70 | 0.79 |
| [0 1 0] | 2.40 | 2.5 |
| [0 −1 −2] | 0.90 | 6.8 |

### Effective masses

The mass that counts for conduction averages over every valley and band that the carriers occupy. With one time τ between collisions, σ = ne²τ/m, so the calculated σ/τ and n give the tensor 1/m without any knowledge of τ.

For holes at 300 K, BoltzTraP2 returned these densities and conductivities, with σ/τ in 10¹⁶ S/(m s):

| Fermi level into the band (eV) | Holes per cm³ | xx | xy | xz | yy | yz | zz |
| --- | --- | --- | --- | --- | --- | --- | --- |
| −0.210 | 1.26×10¹⁶ | 0.0004 | 0.0000 | −0.0018 | 0.0407 | 0.0000 | 0.0268 |
| −0.190 | 2.72×10¹⁶ | 0.0008 | 0.0000 | −0.0039 | 0.0882 | 0.0000 | 0.0581 |
| −0.170 | 5.90×10¹⁶ | 0.0017 | 0.0000 | −0.0084 | 0.1912 | 0.0000 | 0.1259 |
| −0.150 | 1.28×10¹⁷ | 0.0037 | 0.0000 | −0.0182 | 0.4142 | 0.0000 | 0.2727 |
| −0.130 | 2.77×10¹⁷ | 0.0081 | 0.0000 | −0.0395 | 0.8969 | 0.0000 | 0.5899 |
| −0.110 | 5.98×10¹⁷ | 0.0175 | 0.0000 | −0.0852 | 1.9394 | 0.0000 | 1.2734 |
| −0.090 | 1.29×10¹⁸ | 0.0377 | 0.0000 | −0.1830 | 4.1825 | 0.0000 | 2.7361 |
| −0.070 | 2.76×10¹⁸ | 0.0807 | 0.0000 | −0.3891 | 8.9683 | 0.0001 | 5.8208 |
| −0.050 | 5.83×10¹⁸ | 0.1703 | 0.0000 | −0.8108 | 19.0074 | 0.0001 | 12.1359 |
| −0.030 | 1.20×10¹⁹ | 0.3501 | 0.0000 | −1.6244 | 39.4022 | 0.0001 | 24.3459 |
| −0.010 | 2.37×10¹⁹ | 0.6877 | 0.0000 | −3.0446 | 78.6708 | −0.0002 | 45.7382 |
| +0.010 | 4.41×10¹⁹ | 1.2613 | 0.0000 | −5.1893 | 148.7960 | −0.0012 | 78.2522 |
| +0.030 | 7.64×10¹⁹ | 2.1067 | −0.0001 | −7.9472 | 263.3630 | −0.0037 | 120.4040 |

Between those rows, the 1.0×10¹⁷ holes per cm³ of a net doping of 10¹⁷ have this σ/τ, in the same unit:

```
    0.0029     0.0000    -0.0143
    0.0000     0.3241     0.0000
   -0.0143     0.0000     0.2134
```

Dividing by ne²/mₑ = 0.2818, also in that unit, gives 1/m in 1/mₑ:

```
    0.010     0.000    -0.051
    0.000     1.150     0.000
   -0.051     0.000     0.757
```

Its principal masses are 0.87 along [0 −1 0], 1.3 along [−1 0 0] and over 30 along [0 −1 −2]. The conductivity mass of grains side by side is their harmonic mean, 1.56 mₑ. The Fermi level lies 0.156 eV from the edge, inside the gap, where one parabolic band of free electrons would hold 5.93×10¹⁶ per cm³. The density-of-states mass is therefore (1.00×10¹⁷/5.93×10¹⁶)^(2/3) = 1.42 mₑ.

With four different tenths of the k-points left out of the fit, though never the two at the edges, the conductivity mass is 1.561, 1.569, 1.564 and 1.547. Its largest change, 0.017 mₑ, is taken as the error from the sampling.

For electrons at 300 K, BoltzTraP2 returned these densities and conductivities, with σ/τ in 10¹⁶ S/(m s):

| Fermi level into the band (eV) | Electrons per cm³ | xx | xy | xz | yy | yz | zz |
| --- | --- | --- | --- | --- | --- | --- | --- |
| −0.221 | 1.44×10¹⁶ | 0.0012 | 0.0000 | −0.0027 | 0.0060 | 0.0000 | 0.0397 |
| −0.201 | 3.13×10¹⁶ | 0.0026 | 0.0000 | −0.0058 | 0.0130 | 0.0000 | 0.0860 |
| −0.181 | 6.79×10¹⁶ | 0.0056 | 0.0000 | −0.0127 | 0.0281 | 0.0000 | 0.1863 |
| −0.161 | 1.47×10¹⁷ | 0.0121 | 0.0000 | −0.0274 | 0.0610 | 0.0000 | 0.4037 |
| −0.141 | 3.19×10¹⁷ | 0.0263 | 0.0000 | −0.0594 | 0.1320 | 0.0000 | 0.8743 |
| −0.121 | 6.90×10¹⁷ | 0.0569 | 0.0000 | −0.1286 | 0.2854 | 0.0000 | 1.8916 |
| −0.101 | 1.49×10¹⁸ | 0.1231 | 0.0000 | −0.2776 | 0.6151 | 0.0000 | 4.0839 |
| −0.081 | 3.21×10¹⁸ | 0.2651 | 0.0000 | −0.5966 | 1.3172 | 0.0000 | 8.7766 |
| −0.061 | 6.85×10¹⁸ | 0.5676 | 0.0000 | −1.2701 | 2.7824 | 0.0000 | 18.6827 |
| −0.041 | 1.44×10¹⁹ | 1.1998 | 0.0000 | −2.6526 | 5.7177 | 0.0001 | 39.0173 |
| −0.021 | 2.94×10¹⁹ | 2.4820 | 0.0001 | −5.3466 | 11.1557 | 0.0000 | 78.6538 |
| −0.001 | 5.73×10¹⁹ | 4.9767 | 0.0001 | −10.1658 | 19.9553 | −0.0001 | 149.7100 |

Between those rows, the 1.0×10¹⁷ electrons per cm³ of a net doping of 10¹⁷ have this σ/τ, in the same unit:

```
    0.0083     0.0000    -0.0187
    0.0000     0.0415     0.0000
   -0.0187     0.0000     0.2745
```

Dividing by ne²/mₑ = 0.2818, also in that unit, gives 1/m in 1/mₑ:

```
    0.029     0.000    -0.066
    0.000     0.147     0.000
   -0.066     0.000     0.974
```

Its principal masses are 1.0 along [−1 0 0], 6.8 along [0 −1 0] and over 30 along [0 −1 −2]. The conductivity mass of grains side by side is their harmonic mean, 2.61 mₑ. The Fermi level lies 0.171 eV from the edge, inside the gap, where one parabolic band of free electrons would hold 3.33×10¹⁶ per cm³. The density-of-states mass is therefore (1.00×10¹⁷/3.33×10¹⁶)^(2/3) = 2.08 mₑ.

With four different tenths of the k-points left out of the fit, though never the two at the edges, the conductivity mass is 2.606, 2.608, 2.611 and 2.606. Its largest change, 0.0031 mₑ, is taken as the error from the sampling. BoltzTraP2's four fits and sums, for both carriers, took 14 s on 4 CPUs (AMD EPYC).

Hotter carriers reach further from the edge, where a band is no longer a parabola and other valleys begin:

| Carriers | T (K) | Lightest | Middle | Heaviest | Conductivity mass | Density-of-states mass |
| --- | --- | --- | --- | --- | --- | --- |
| holes | 300 | 0.869 | 1.31 | over 30 | 1.56 | 1.42 |
| holes | 600 | 1.08 | 2.47 | over 30 | 2.24 | 1.62 |
| holes | 900 | 1.67 | 3.83 | over 30 | 3.45 | 1.89 |
| electrons | 300 | 1.02 | 6.80 | over 30 | 2.61 | 2.08 |
| electrons | 600 | 1.71 | 15.2 | over 30 | 4.41 | 2.46 |
| electrons | 900 | 2.67 | 21.9 | over 30 | 6.78 | 2.66 |

### The undoped crystal

A band holds carriers as N = 2(m kT/2πħ²)^(3/2) levels at its edge would, with m the density-of-states mass above. Heat then excites nᵢ = √(N_c N_v) exp(−E_g/2kT) of each kind. The gap is 1.341 eV, as these bands have it, and is kept at its value for atoms at rest.

| T (K) | N_c (per cm³) | N_v (per cm³) | E_g/2kT | nᵢ (per cm³) | Fermi level above the valence top (eV) |
| --- | --- | --- | --- | --- | --- |
| 300 | 7.54×10¹⁹ | 4.23×10¹⁹ | 25.94 | 3.06×10⁸ | 0.663 |
| 600 | 2.74×10²⁰ | 1.46×10²⁰ | 12.97 | 4.66×10¹⁴ | 0.654 |
| 900 | 5.65×10²⁰ | 3.39×10²⁰ | 8.65 | 7.69×10¹⁶ | 0.651 |

### The Hall effect

With one kind of carrier alone, a Hall measurement gives n/r in place of the carriers' density n. With one time between collisions, the factor r is 1 for a single parabolic band, and departs from it where bands are warped or where light and heavy carriers conduct together. The sums were taken on a mesh of 63×45×33. For each carrier, S is the sum of v²(−∂f/∂E) along an axis, in 1/mₑ, and A is that of the slopes times the band's curvature in the plane of two axes, in 1/mₑ². For a field along axis 3, r₃ = A₁₂/(S₁S₂), and likewise for the others. None is given where the carriers would have to move along an axis with a mass over 3, since they would hop. A time that changes with energy would raise r. The fit and these sums took 11 s on 16 CPUs (AMD EPYC).

For holes, axes 1, 2 and 3 lie along [0 −1 0], [1 0 0] and [0 −1 −2].

| T (K) | Per cm³ | S₁ | S₂ | S₃ | A₂₃ | A₁₃ | A₁₂ | r₃ |
| --- | --- | --- | --- | --- | --- | --- | --- | --- |
| 300 | 10¹⁷ | 1.150 | 0.7606 | 0.006970 | 0.003328 | 0.01422 | 0.7409 | 0.85 |
| 300 | 10¹⁹ | 1.162 | 0.7285 | 0.007084 | 0.003268 | 0.01467 | 0.7102 | 0.84 |
| 300 | 10²⁰ | 1.237 | 0.5208 | 0.007136 | 0.003004 | 0.01546 | 0.5150 | 0.80 |
| 600 | 10¹⁷ | 0.9269 | 0.4050 | 0.007419 | 0.002370 | 0.009895 | 0.3475 | 0.93 |
| 600 | 10¹⁹ | 0.9224 | 0.3982 | 0.007428 | 0.002351 | 0.009809 | 0.3400 | 0.93 |
| 600 | 10²⁰ | 0.8766 | 0.3476 | 0.007495 | 0.002201 | 0.008922 | 0.2818 | 0.92 |
| 900 | 10¹⁷ | 0.5993 | 0.2614 | 0.009058 | 0.002160 | 0.006263 | 0.1735 | 1.11 |
| 900 | 10¹⁹ | 0.5956 | 0.2594 | 0.009074 | 0.002156 | 0.006218 | 0.1711 | 1.11 |
| 900 | 10²⁰ | 0.5633 | 0.2431 | 0.009222 | 0.002126 | 0.005828 | 0.1513 | 1.10 |

### Limits

A mass's error bar is its largest change when a tenth of the k-points is left out of the fit. That covers the sampling alone, and not the functional or the model. Along [0 −1 −2] the holes' mass is over 3, so their motion that way would be by hopping, and band transport's values along it aren't to be believed. Along [0 −1 0] and [0 −1 −2] the electrons' mass is over 3, so their motion that way would be by hopping, and band transport's values along it aren't to be believed. Spin–orbit coupling is left out of S8, though heavy elements make up much of a band edge in the run that relaxed the cell, so that side's mass is uncertain. Any open shell's filling is the one in which the run settled, and wasn't compared with others. No Boltzmann mobility is given. Moments that heat has disordered would scatter the carriers and change their bands, which this calculation leaves out. Whether the crystal can be doped is a question for its defects.

## Thermoelectric transport in Lu2Cr3I12F3 (S8)

The bands are VASP's, in r²SCAN, with a Hubbard U where the polymorph has one.

The values are those of state S8, which stands for the polymorph. The bands, and any rates of scattering, are those of the calculation of the carriers.

### From the bands alone

The Seebeck coefficient S is the mean entropy that a carrier takes with it, over its charge. It depends on how the time between collisions changes with energy, and not on its size, so with few carriers, all of one kind, the bands nearly settle it. Rigid bands are filled to each doping. Two simple models show how much it hangs on the scattering: one time for all carriers, and a rate in proportion to the density of states, as sound waves give. σ/τ is the conductivity for each second of that one time. A mean S is tr(σS)/tr σ, in which each direction counts by its conductivity, so off-diagonal terms can put it outside the three entries shown. The second model's rate can turn the sign of S, which is that model's doing and no prediction. Where heat excites about as many carriers as the doping gives, electrons and holes cancel in S, which then hangs on the gap and on the ratio of their times.

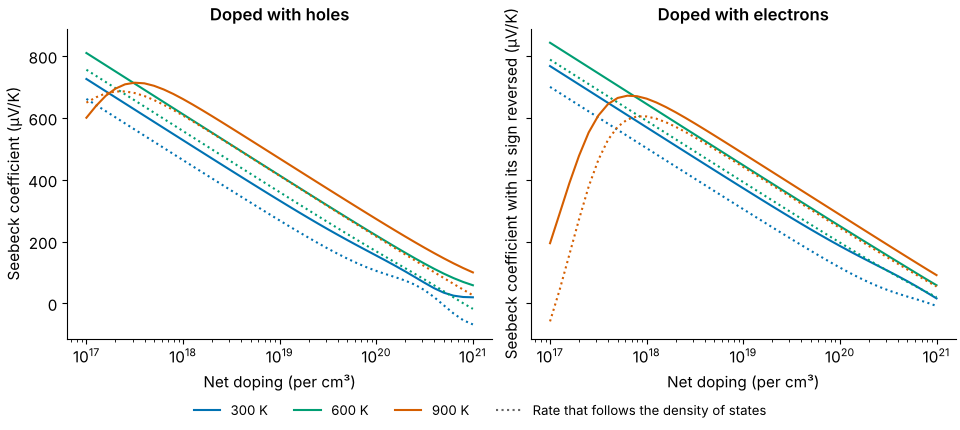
The Seebeck coefficient of Lu2Cr3I12F3 (S8) from its bands alone, for grains side by side. Solid lines give every carrier the same time between collisions, and dotted ones a rate of scattering in proportion to the density of states.

With holes, BoltzTraP2's sums give the following, with S in μV/K:

| T (K) | Net doping per cm³ | Fermi level into the band (eV) | S xx | S yy | S zz | Mean S | Mean S in the second model | σ/τ (S/(m s)) |
| --- | --- | --- | --- | --- | --- | --- | --- | --- |
| 300 | 10¹⁷ | −0.156 | +745 | +755 | +682 | +726 | +662 | 1.80×10¹⁵ |
| 300 | 3×10¹⁷ | −0.128 | +650 | +661 | +588 | +631 | +567 | 5.40×10¹⁵ |
| 300 | 10¹⁸ | −0.097 | +546 | +557 | +484 | +528 | +463 | 1.80×10¹⁶ |
| 300 | 3×10¹⁸ | −0.068 | +452 | +463 | +390 | +434 | +369 | 5.39×10¹⁶ |
| 300 | 10¹⁹ | −0.035 | +347 | +361 | +288 | +332 | +268 | 1.78×10¹⁷ |
| 300 | 3×10¹⁹ | −0.003 | +251 | +269 | +199 | +244 | +181 | 5.24×10¹⁷ |
| 300 | 10²⁰ | +0.041 | +140 | +171 | +117 | +155 | +105 | 1.66×10¹⁸ |
| 300 | 3×10²⁰ | +0.099 | +117 | +72 | +67 | +71 | +47 | 4.30×10¹⁸ |
| 300 | 10²¹ | +0.193 | +148 | +7 | +46 | +20 | −68 | 6.67×10¹⁸ |
| 600 | 10¹⁷ | −0.377 | +924 | +816 | +794 | +810 | +756 | 1.26×10¹⁵ |
| 600 | 3×10¹⁷ | −0.320 | +830 | +721 | +700 | +715 | +661 | 3.77×10¹⁵ |
| 600 | 10¹⁸ | −0.258 | +726 | +617 | +596 | +612 | +558 | 1.26×10¹⁶ |
| 600 | 3×10¹⁸ | −0.201 | +632 | +523 | +502 | +517 | +463 | 3.76×10¹⁶ |
| 600 | 10¹⁹ | −0.138 | +529 | +419 | +399 | +414 | +360 | 1.25×10¹⁷ |
| 600 | 3×10¹⁹ | −0.079 | +438 | +324 | +307 | +320 | +267 | 3.68×10¹⁷ |
| 600 | 10²⁰ | −0.010 | +347 | +221 | +213 | +219 | +168 | 1.16×10¹⁸ |
| 600 | 3×10²⁰ | +0.063 | +282 | +127 | +143 | +132 | +81 | 2.94×10¹⁸ |
| 600 | 10²¹ | +0.165 | +203 | +39 | +95 | +59 | −18 | 5.82×10¹⁸ |
| 900 | 10¹⁷ | −0.603 | +140 | +787 | +309 | +601 | +649 | 1.33×10¹⁵ |
| 900 | 3×10¹⁷ | −0.541 | +657 | +750 | +637 | +714 | +682 | 2.68×10¹⁵ |
| 900 | 10¹⁸ | −0.451 | +779 | +658 | +662 | +661 | +608 | 8.24×10¹⁵ |
| 900 | 3×10¹⁸ | −0.366 | +710 | +565 | +582 | +572 | +516 | 2.45×10¹⁶ |
| 900 | 10¹⁹ | −0.273 | +610 | +461 | +480 | +469 | +413 | 8.12×10¹⁶ |
| 900 | 3×10¹⁹ | −0.186 | +516 | +366 | +387 | +375 | +318 | 2.40×10¹⁷ |
| 900 | 10²⁰ | −0.089 | +415 | +263 | +289 | +273 | +216 | 7.66×10¹⁷ |
| 900 | 3×10²⁰ | +0.006 | +325 | +170 | +208 | +184 | +124 | 2.03×10¹⁸ |
| 900 | 10²¹ | +0.128 | +223 | +76 | +139 | +100 | +26 | 4.74×10¹⁸ |

With four different tenths of the k-points left out of the fit, the mean S at 300 K and 10¹⁹ holes per cm³ is +331.8, +332.3, +332.2 and +329.5.

With electrons, BoltzTraP2's sums give the following, with S in μV/K:

| T (K) | Net doping per cm³ | Fermi level into the band (eV) | S xx | S yy | S zz | Mean S | Mean S in the second model | σ/τ (S/(m s)) |
| --- | --- | --- | --- | --- | --- | --- | --- | --- |
| 300 | 10¹⁷ | −0.171 | −865 | −718 | −773 | −768 | −700 | 1.08×10¹⁵ |
| 300 | 3×10¹⁷ | −0.143 | −771 | −624 | −679 | −673 | −606 | 3.24×10¹⁵ |
| 300 | 10¹⁸ | −0.112 | −667 | −520 | −575 | −569 | −502 | 1.08×10¹⁶ |
| 300 | 3×10¹⁸ | −0.083 | −573 | −425 | −481 | −475 | −408 | 3.23×10¹⁶ |
| 300 | 10¹⁹ | −0.051 | −471 | −322 | −378 | −372 | −305 | 1.07×10¹⁷ |
| 300 | 3×10¹⁹ | −0.021 | −381 | −228 | −286 | −280 | −212 | 3.14×10¹⁷ |
| 300 | 10²⁰ | +0.017 | −282 | −130 | −190 | −186 | −116 | 9.72×10¹⁷ |
| 300 | 3×10²⁰ | +0.060 | −178 | −67 | −109 | −108 | −45 | 2.44×10¹⁸ |
| 300 | 10²¹ | +0.130 | −39 | −77 | −9 | −16 | +8 | 4.66×10¹⁸ |
| 600 | 10¹⁷ | −0.409 | −901 | −835 | −842 | −843 | −789 | 6.38×10¹⁴ |
| 600 | 3×10¹⁷ | −0.352 | −807 | −741 | −747 | −749 | −694 | 1.92×10¹⁵ |
| 600 | 10¹⁸ | −0.290 | −703 | −638 | −644 | −645 | −590 | 6.38×10¹⁵ |
| 600 | 3×10¹⁸ | −0.233 | −608 | −543 | −549 | −550 | −496 | 1.91×10¹⁶ |
| 600 | 10¹⁹ | −0.171 | −504 | −440 | −445 | −447 | −392 | 6.34×10¹⁶ |
| 600 | 3×10¹⁹ | −0.113 | −409 | −348 | −351 | −352 | −298 | 1.88×10¹⁷ |
| 600 | 10²⁰ | −0.047 | −304 | −251 | −248 | −250 | −197 | 5.96×10¹⁷ |
| 600 | 3×10²⁰ | +0.019 | −204 | −176 | −154 | −158 | −108 | 1.57×10¹⁸ |
| 600 | 10²¹ | +0.112 | −92 | −123 | −49 | −59 | −20 | 3.45×10¹⁸ |
| 900 | 10¹⁷ | −0.643 | −681 | +559 | −540 | −195 | +58 | 9.31×10¹⁴ |
| 900 | 3×10¹⁷ | −0.580 | −775 | −28 | −706 | −597 | −447 | 1.48×10¹⁵ |
| 900 | 10¹⁸ | −0.491 | −717 | −587 | −669 | −662 | −605 | 4.23×10¹⁵ |
| 900 | 3×10¹⁸ | −0.406 | −627 | −607 | −582 | −586 | −541 | 1.25×10¹⁶ |
| 900 | 10¹⁹ | −0.312 | −523 | −517 | −479 | −485 | −441 | 4.14×10¹⁶ |
| 900 | 3×10¹⁹ | −0.226 | −429 | −425 | −384 | −390 | −347 | 1.23×10¹⁷ |
| 900 | 10²⁰ | −0.130 | −324 | −325 | −280 | −287 | −244 | 3.96×10¹⁷ |
| 900 | 3×10²⁰ | −0.038 | −227 | −240 | −185 | −193 | −151 | 1.08×10¹⁸ |
| 900 | 10²¹ | +0.082 | −118 | −161 | −79 | −91 | −54 | 2.63×10¹⁸ |

With four different tenths of the k-points left out of the fit, the mean S at 300 K and 10¹⁹ electrons per cm³ is −372.2, −371.8, −371.8 and −372.2.

### Limits

The error bar on a Seebeck coefficient from the bands alone is its largest change when a tenth of the k-points is left out of the fit. That covers the sampling alone, and not the functional or the model. Along [0 −1 −2] the holes' mass is over 3, so their motion that way would be by hopping, and band transport's values along it aren't to be believed. Along [0 −1 0] and [0 −1 −2] the electrons' mass is over 3, so their motion that way would be by hopping, and band transport's values along it aren't to be believed. Spin–orbit coupling is left out of S8, though heavy elements make up much of a band edge in the run that relaxed the cell, so that side's mass is uncertain. U − J is 2 eV on Cr d, as fixed by matching HSE06's moment in this compound. The moments were started parallel, as in the lowest of the calculated orders that fit this cell, and the cell ended with 18.0 μB. That state is kept at every temperature. That parts the two spins' edges by 164 meV for holes and over 1.2 eV for electrons. Once heat disorders the moments both spins would count alike, which can double a band's effective density of states and add up to (k/e) ln 2 to the size of its Seebeck coefficient. Any open shell's filling is the one in which the run settled, and wasn't compared with others. No power factor is given. Moments that heat has disordered would scatter the carriers and change their bands, which this calculation leaves out. The bands are taken as rigid, and as they are at 0 K. Whether the crystal can be doped so far, or survives these temperatures, isn't decided here.
